# Simulated properties of K12Mg4Zn3Sn5F36, polymorph S73

The nominal charges in K12Mg4Zn3Sn5F36 are K +1, Mg +2, Zn +2, Sn +2 and F -1. A structure search gave the polymorphs and their orderings their names. “The learned potential” is the interatomic potential of that search. Our DFT code, like VASP, is a plane-wave DFT code. These logs supplement a report on the compound, whose other calculations supply the inputs that aren't derived here.

S73, an ordered state, as relaxed in r²SCAN+rVV10 with no U, in fractional coordinates:
P1; a 9.018, b 9.218, c 11.267, α 76.7, β 79.1, γ 77.2
K 0.653 0.175 0.779
K 0.116 0.072 0.619
K 0.377 0.897 0.394
K 0.832 0.818 0.220
K 0.898 0.335 0.386
K 0.320 0.300 0.220
K 0.782 0.269 0.070
K 0.221 0.221 0.928
K 0.276 0.764 0.071
K 0.719 0.723 0.922
K 0.174 0.674 0.780
K 0.565 0.616 0.609
Mg 0.967 0.968 0.927
Mg 0.650 0.107 0.367
Mg 0.084 0.057 0.226
Mg 0.526 0.023 0.073
Zn 0.020 0.517 0.081
Zn 0.409 0.921 0.775
Zn 0.471 0.467 0.924
Sn 0.930 0.428 0.738
Sn 0.830 0.896 0.580
Sn 0.087 0.625 0.425
Sn 0.397 0.329 0.547
Sn 0.567 0.572 0.256
F 0.949 0.186 0.843
F 0.819 0.356 0.622
F 0.706 0.431 0.846
F 0.165 0.336 0.552
F 0.712 0.138 0.518
F 0.915 0.920 0.778
F 0.672 0.890 0.458
F 0.642 0.321 0.295
F 0.429 0.160 0.441
F 0.865 0.066 0.293
F 0.578 0.063 0.227
F 0.796 0.669 0.680
F 0.238 0.665 0.529
F 0.131 0.102 0.373
F 0.059 0.562 0.234
F 0.706 0.597 0.382
F 0.140 0.825 0.294
F 0.287 0.491 0.360
F 0.050 0.282 0.152
F 0.990 0.749 0.005
F 0.789 0.542 0.150
F 0.244 0.497 0.007
F 0.963 0.478 0.934
F 0.031 0.013 0.074
F 0.575 0.808 0.137
F 0.494 0.241 0.002
F 0.306 0.039 0.150
F 0.748 0.008 0.997
F 0.464 0.978 0.926
F 0.529 0.507 0.073
F 0.451 0.695 0.854
F 0.358 0.151 0.703
F 0.187 0.936 0.856
F 0.633 0.926 0.709
F 0.356 0.863 0.634
F 0.407 0.428 0.779
K has 7 to 12 F at 2.50–3.08 Å (uncounted ones from 3.14); Mg has 6 F at 1.93–2.08 Å; Zn has 6 F at 1.96–2.12 Å; Sn has 3 to 5 F at 2.06–2.43 Å (uncounted ones from 2.53).
By those neighbours, the K polyhedra share corners, edges and faces with one another and form a three-dimensional network; the Mg polyhedra share corners with one another and form chains; the Zn polyhedra share corners with one another and form isolated groups; the Sn polyhedra share corners with one another and form isolated groups. All the bonds between cations and anions together form a three-dimensional network.

A calculation below may use another cell or other axes, or relax the structure again.

## Thermal expansion and heat capacity of polymorph S73

The phonons here are calculated in the learned interatomic potential that was used for the structure search.

A harmonic crystal doesn't expand. A real one does because its frequencies change with strain, so that straining it can lower the phonons' free energy at the cost of some elastic energy. Two routes are taken. The first expands to first order about the static structure, which gives every direction. The second finds the least of the free energy over several volumes, which also gives the bulk modulus against temperature, but it keeps the static shape of the cell at each volume. Neither includes the change of frequency that the phonons' own amplitudes bring.

### Polymorph S73

The structure (P1, 60 atoms) was taken from DFT and relaxed again in the learned potential, since phonons need a structure at rest in the forces that are used. Its volume went from 14.656 to 14.774 Å³ per atom, a change of 0.8%, and the furthest that an atom moved within the cell was 0.095 Å. The conventional cell is then a = 9.050, b = 9.225 and c = 11.330 Å, with α = 76.5°, β = 78.7° and γ = 77.2°.

The force constants come from moving each of the 60 atoms of the primitive cell by ±0.02 Å along three axes, in a supercell of 420 atoms whose shortest repeat is 18.7 Å. On a mesh of 8×6×6 wave vectors, which avoids Γ, the frequencies reach 16.31 THz and average 6.63 THz. The lowest is 0.16 THz, so none is imaginary.

The mesh's modes are spread as follows, per atom of the crystal. Each mode is divided among the elements by their shares of its kinetic energy.

| Frequency (THz) | All | F | Mg | K | Zn | Sn |
| --- | --- | --- | --- | --- | --- | --- |
| 0.00 to 0.54 | 0.0022 | 0.0007 | 0.0001 | 0.0005 | 0.0002 | 0.0007 |
| 0.54 to 1.09 | 0.0312 | 0.0111 | 0.0007 | 0.0064 | 0.0016 | 0.0113 |
| 1.09 to 1.63 | 0.0634 | 0.0235 | 0.0012 | 0.0121 | 0.0028 | 0.0238 |
| 1.63 to 2.17 | 0.1237 | 0.0484 | 0.0019 | 0.0257 | 0.0053 | 0.0425 |
| 2.17 to 2.72 | 0.1676 | 0.0671 | 0.0025 | 0.0489 | 0.0072 | 0.0418 |
| 2.72 to 3.26 | 0.1976 | 0.0718 | 0.0027 | 0.0904 | 0.0094 | 0.0234 |
| 3.26 to 3.80 | 0.2295 | 0.0790 | 0.0032 | 0.1190 | 0.0120 | 0.0163 |
| 3.80 to 4.35 | 0.2343 | 0.0913 | 0.0038 | 0.1142 | 0.0110 | 0.0140 |
| 4.35 to 4.89 | 0.2053 | 0.1049 | 0.0035 | 0.0750 | 0.0102 | 0.0116 |
| 4.89 to 5.44 | 0.1808 | 0.1089 | 0.0035 | 0.0461 | 0.0114 | 0.0109 |
| 5.44 to 5.98 | 0.1674 | 0.1157 | 0.0031 | 0.0237 | 0.0140 | 0.0109 |
| 5.98 to 6.52 | 0.1441 | 0.1071 | 0.0036 | 0.0134 | 0.0135 | 0.0065 |
| 6.52 to 7.07 | 0.1164 | 0.0897 | 0.0044 | 0.0078 | 0.0103 | 0.0043 |
| 7.07 to 7.61 | 0.1120 | 0.0896 | 0.0048 | 0.0046 | 0.0093 | 0.0037 |
| 7.61 to 8.15 | 0.1132 | 0.0931 | 0.0073 | 0.0029 | 0.0069 | 0.0030 |
| 8.15 to 8.70 | 0.0965 | 0.0803 | 0.0080 | 0.0020 | 0.0040 | 0.0023 |
| 8.70 to 9.24 | 0.0782 | 0.0656 | 0.0078 | 0.0014 | 0.0018 | 0.0017 |
| 9.24 to 9.78 | 0.0873 | 0.0714 | 0.0110 | 0.0012 | 0.0018 | 0.0019 |
| 9.78 to 10.33 | 0.0720 | 0.0573 | 0.0110 | 0.0009 | 0.0013 | 0.0015 |
| 10.33 to 10.87 | 0.0719 | 0.0553 | 0.0119 | 0.0007 | 0.0019 | 0.0021 |
| 10.87 to 11.41 | 0.0639 | 0.0489 | 0.0107 | 0.0004 | 0.0016 | 0.0023 |
| 11.41 to 11.96 | 0.0594 | 0.0449 | 0.0101 | 0.0003 | 0.0023 | 0.0018 |
| 11.96 to 12.50 | 0.0782 | 0.0546 | 0.0162 | 0.0004 | 0.0049 | 0.0022 |
| 12.50 to 13.05 | 0.0542 | 0.0354 | 0.0149 | 0.0003 | 0.0018 | 0.0017 |
| 13.05 to 13.59 | 0.0447 | 0.0302 | 0.0121 | 0.0002 | 0.0008 | 0.0013 |
| 13.59 to 14.13 | 0.0557 | 0.0408 | 0.0112 | 0.0002 | 0.0010 | 0.0024 |
| 14.13 to 14.68 | 0.0296 | 0.0223 | 0.0054 | 0.0002 | 0.0005 | 0.0012 |
| 14.68 to 15.22 | 0.0491 | 0.0376 | 0.0091 | 0.0004 | 0.0007 | 0.0012 |
| 15.22 to 15.76 | 0.0363 | 0.0283 | 0.0070 | 0.0002 | 0.0003 | 0.0006 |
| 15.76 to 16.31 | 0.0343 | 0.0255 | 0.0073 | 0.0002 | 0.0003 | 0.0009 |

#### Heat capacity and entropy

With x = hν/kT, a mode adds k·x²eˣ/(eˣ − 1)² to the heat capacity, k[x/(eˣ − 1) − ln(1 − e⁻ˣ)] to the entropy, and hν/2 + kT ln(1 − e⁻ˣ) to the free energy. These are averaged over the mesh, and given per atom. The mean square frequency is 58.32 THz², which corresponds to a Debye temperature of (h/k)·√(5⟨ν²⟩/3) = 473 K.

| T (K) | Free energy (meV) | Energy (meV) | Entropy (k) | Cv (k) | Cv (J/(g K)) |
| --- | --- | --- | --- | --- | --- |
| 0 | 41.11 | 41.11 | 0.0000 | 0.0000 | 0.0000 |
| 30 | 41.03 | 41.32 | 0.1127 | 0.2769 | 0.0677 |
| 40 | 40.88 | 41.64 | 0.2202 | 0.4838 | 0.1183 |
| 50 | 40.64 | 42.15 | 0.3512 | 0.6976 | 0.1706 |
| 75 | 39.48 | 44.19 | 0.7286 | 1.1799 | 0.2885 |
| 100 | 37.49 | 47.16 | 1.1225 | 1.5604 | 0.3816 |
| 125 | 34.66 | 50.85 | 1.5035 | 1.8527 | 0.4531 |
| 150 | 31.03 | 55.10 | 1.8620 | 2.0762 | 0.5077 |
| 200 | 21.59 | 64.75 | 2.5045 | 2.3791 | 0.5818 |
| 250 | 9.58 | 75.43 | 3.0567 | 2.5622 | 0.6266 |
| 300 | −4.65 | 86.73 | 3.5348 | 2.6779 | 0.6549 |
| 350 | −20.80 | 98.45 | 3.9538 | 2.7545 | 0.6736 |
| 400 | −38.65 | 110.44 | 4.3252 | 2.8074 | 0.6865 |
| 450 | −58.02 | 122.62 | 4.6582 | 2.8451 | 0.6957 |
| 500 | −78.75 | 134.94 | 4.9595 | 2.8730 | 0.7026 |
| 600 | −123.82 | 159.87 | 5.4869 | 2.9103 | 0.7117 |
| 700 | −173.09 | 185.06 | 5.9374 | 2.9334 | 0.7173 |
| 800 | −225.99 | 210.41 | 6.3301 | 2.9487 | 0.7211 |
| 900 | −282.06 | 235.86 | 6.6781 | 2.9593 | 0.7237 |
| 1000 | −340.98 | 261.40 | 6.9903 | 2.9669 | 0.7255 |

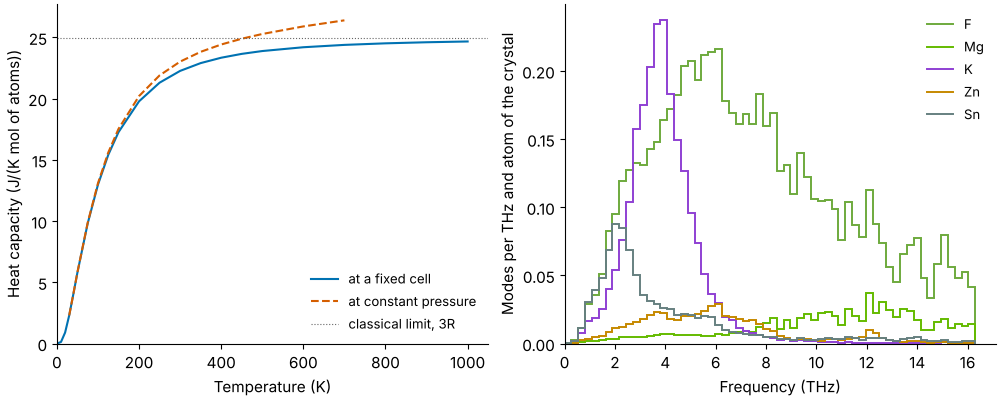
The lattice's heat capacity in S73 (left), and the density of the phonons from which it comes, divided among the elements by their shares of each mode's kinetic energy (right). The curve at constant pressure ends before the strain from warming passes 1.7% in the mean or 3% in one direction.

#### Stiffness

The cell was strained by ±0.6% in each of the six Voigt directions, with shears as engineering strains, and its atoms were relaxed each time. x, y and z are the Cartesian axes in which the conventional cell's unit vectors are a = (1.000, 0.000, 0.000), b = (0.222, 0.975, 0.000), c = (0.196, 0.195, 0.961). Stresses are in GPa, and positive in tension.

| Strain | xx | yy | zz | yz | xz | xy | Energy (meV/atom) | Largest shift (Å) |
| --- | --- | --- | --- | --- | --- | --- | --- | --- |
| +xx | 0.422 | 0.172 | 0.154 | −0.008 | −0.023 | 0.004 | 0.120 | 0.022 |
| −xx | −0.444 | −0.181 | −0.161 | 0.007 | 0.023 | −0.002 | 0.124 | 0.022 |
| +yy | 0.172 | 0.466 | 0.175 | −0.020 | 0.020 | 0.006 | 0.132 | 0.025 |
| −yy | −0.180 | −0.489 | −0.187 | 0.021 | −0.021 | −0.005 | 0.136 | 0.025 |
| +zz | 0.153 | 0.174 | 0.380 | −0.014 | −0.004 | −0.028 | 0.109 | 0.028 |
| −zz | −0.162 | −0.187 | −0.409 | 0.012 | 0.004 | 0.030 | 0.114 | 0.026 |
| +yz | −0.009 | −0.023 | −0.015 | 0.159 | −0.015 | −0.002 | 0.046 | 0.015 |
| −yz | 0.006 | 0.018 | 0.010 | −0.159 | 0.014 | 0.003 | 0.046 | 0.016 |
| +xz | −0.023 | 0.019 | −0.005 | −0.014 | 0.119 | 0.008 | 0.035 | 0.019 |
| −xz | 0.022 | −0.022 | 0.003 | 0.014 | −0.119 | −0.007 | 0.035 | 0.019 |
| +xy | 0.001 | 0.004 | −0.029 | −0.003 | 0.007 | 0.142 | 0.041 | 0.016 |
| −xy | −0.005 | −0.007 | 0.028 | 0.002 | −0.008 | −0.142 | 0.041 | 0.017 |

Each column of the stiffness is the difference between two such stresses over 0.012. So C₁₁ = (0.422 − (−0.444))/0.012 = 72.2 GPa. Making the matrix symmetric and giving it the relaxed structure's symmetry changes no entry by more than 0.1 GPa.

| C (GPa) | xx | yy | zz | yz | xz | xy |
| --- | --- | --- | --- | --- | --- | --- |
| xx | 72.2 | 29.3 | 26.2 | −1.3 | −3.8 | 0.5 |
| yy | 29.3 | 79.6 | 30.1 | −3.4 | 3.4 | 0.9 |
| zz | 26.2 | 30.1 | 65.7 | −2.1 | −0.7 | −4.8 |
| yz | −1.3 | −3.4 | −2.1 | 26.5 | −2.4 | −0.5 |
| xz | −3.8 | 3.4 | −0.7 | −2.4 | 19.9 | 1.3 |
| xy | 0.5 | 0.9 | −4.8 | −0.5 | 1.3 | 23.6 |

Its least eigenvalue is 18.1 GPa, so it resists every strain. Its inverse is the compliance S, and one over the sum of S's upper left nine entries is the static bulk modulus under even pressure, 42.5 GPa.

#### Grüneisen parameters

The force constants were calculated again in each of the twelve strained cells. A mode with eigenvector e and angular frequency ω then has γᵢ = −⟨e|∂D/∂εᵢ|e⟩/(2ω²) = −∂ln ω/∂εᵢ, where D is the dynamical matrix, and its volume parameter is the mean of γ along x, y and z. The optical modes at Γ are these. Modes within 0.005 THz share their mean. No separate long-range electric term is added to the phonons, so the splitting of longitudinal from transverse optical modes is missing at Γ and rough near it.

| Mode | THz | Mostly | γ xx | γ yy | γ zz | γ volume |
| --- | --- | --- | --- | --- | --- | --- |
| 4 | 1.11 | F 39% | 6.40 | 5.07 | 7.30 | 6.26 |
| 5 | 1.41 | Sn 39% | 1.99 | 1.20 | 2.78 | 1.99 |
| 6 | 1.52 | F 46% | 1.35 | 1.98 | 2.65 | 2.00 |
| 7 | 1.69 | F 47% | 1.80 | 2.75 | 3.43 | 2.66 |
| 8 | 1.77 | F 47% | 4.51 | 1.74 | 2.91 | 3.05 |
| 9 | 1.88 | F 41% | 2.21 | 2.37 | 2.10 | 2.23 |
| 10 | 2.01 | Sn 39% | 1.75 | 3.27 | 3.39 | 2.80 |
| 11 | 2.03 | F 44% | 1.29 | 2.22 | 2.25 | 1.92 |
| 12 | 2.15 | Sn 49% | 1.87 | 2.08 | 1.51 | 1.82 |
| 13 | 2.19 | Sn 45% | 1.92 | 1.26 | 1.74 | 1.64 |
| 14 | 2.27 | Sn 48% | 1.95 | 1.93 | 2.66 | 2.18 |
| 15 | 2.31 | Sn 52% | 1.98 | 1.52 | 0.85 | 1.45 |
| 16 | 2.38 | F 37% | 1.25 | 1.66 | 2.14 | 1.68 |
| 17 | 2.40 | F 49% | 2.32 | 2.26 | 1.94 | 2.17 |
| 18 | 2.47 | K 34% | 1.42 | 2.40 | 2.49 | 2.10 |
| 19 | 2.55 | F 40% | 1.29 | 2.06 | 2.26 | 1.87 |
| 20 | 2.56 | F 44% | 1.83 | 1.92 | 1.09 | 1.61 |
| 21 | 2.63 | F 46% | 2.00 | 1.48 | 2.03 | 1.83 |
| 22 | 2.65 | F 47% | 2.55 | 2.22 | 1.09 | 1.95 |
| 23 | 2.70 | K 38% | 1.69 | 2.01 | 2.22 | 1.98 |
| 24 | 2.72 | F 49% | 2.26 | 2.19 | 0.96 | 1.81 |
| 25 | 2.79 | F 47% | 2.49 | 2.11 | 1.50 | 2.03 |
| 26 | 2.87 | K 43% | 2.58 | 1.87 | 1.85 | 2.10 |
| 27 | 2.90 | K 56% | 2.34 | 2.27 | 1.71 | 2.11 |
| 28 | 2.92 | K 56% | 2.55 | 2.23 | 1.82 | 2.20 |
| 29 | 2.96 | F 49% | 1.40 | 1.84 | 2.11 | 1.78 |
| 30 | 2.97 | K 50% | 2.07 | 1.74 | 2.69 | 2.16 |
| 31 | 3.01 | K 60% | 2.95 | 1.69 | 1.22 | 1.95 |
| 32 | 3.07 | F 44% | 1.99 | 2.15 | 1.43 | 1.86 |
| 33 | 3.14 | K 62% | 1.63 | 1.89 | 1.84 | 1.78 |
| 34 | 3.18 | F 50% | 1.61 | 2.31 | 2.49 | 2.14 |
| 35 | 3.20 | K 40% | 1.65 | 1.94 | 1.96 | 1.85 |
| 36 | 3.23 | F 51% | 2.39 | 2.36 | 1.31 | 2.02 |
| 37 | 3.31 | F 42% | 1.59 | 1.94 | 1.15 | 1.56 |
| 38 | 3.37 | F 43% | 1.66 | 1.76 | 1.76 | 1.72 |
| 39 | 3.40 | K 52% | 2.01 | 2.88 | 3.00 | 2.63 |
| 40 | 3.42 | K 52% | 2.24 | 2.23 | 1.79 | 2.09 |
| 41 | 3.47 | K 68% | 2.18 | 2.27 | 1.95 | 2.13 |
| 42 | 3.53 | K 48% | 1.78 | 1.60 | 1.25 | 1.54 |
| 43 | 3.58 | K 55% | 2.47 | 2.30 | 1.61 | 2.13 |
| 44 | 3.61 | K 66% | 2.13 | 2.26 | 2.18 | 2.19 |
| 45 | 3.66 | K 56% | 2.00 | 2.44 | 2.09 | 2.17 |
| 46 | 3.69 | K 51% | 2.11 | 2.25 | 2.19 | 2.18 |
| 47 | 3.70 | K 55% | 2.01 | 2.03 | 2.12 | 2.05 |
| 48 | 3.75 | K 50% | 1.60 | 1.93 | 1.81 | 1.78 |
| 49 | 3.79 | K 66% | 2.11 | 1.86 | 2.14 | 2.03 |
| 50 | 3.80 | K 50% | 1.66 | 1.42 | 2.12 | 1.73 |
| 51 | 3.83 | K 61% | 0.91 | 1.78 | 2.00 | 1.56 |
| 52 | 3.90 | K 46% | 1.42 | 1.45 | 1.97 | 1.61 |
| 53 | 3.93 | K 68% | 1.91 | 1.42 | 1.98 | 1.77 |
| 54 | 3.97 | F 46% | 1.98 | 2.04 | 1.67 | 1.89 |
| 55 | 3.98 | K 46% | 0.89 | 1.34 | 1.82 | 1.35 |
| 56 | 4.07 | K 52% | 1.85 | 1.58 | 1.63 | 1.69 |
| 57 | 4.08 | K 51% | 1.26 | 2.33 | 1.93 | 1.84 |
| 58 | 4.13 | F 46% | 1.35 | 1.42 | 1.43 | 1.40 |
| 59 | 4.17 | K 49% | 1.36 | 2.09 | 1.79 | 1.75 |
| 60 | 4.18 | K 46% | 1.49 | 1.80 | 2.20 | 1.83 |
| 61 | 4.23 | F 62% | 0.90 | 1.33 | 1.26 | 1.16 |
| 62 | 4.24 | K 51% | 1.64 | 2.30 | 1.44 | 1.79 |
| 63 | 4.31 | F 59% | 0.95 | 1.75 | 1.32 | 1.34 |
| 64 | 4.40 | F 48% | 1.44 | 1.36 | 1.36 | 1.39 |
| 65 | 4.42 | K 51% | 1.77 | 1.80 | 0.62 | 1.40 |
| 66 | 4.43 | F 48% | 1.85 | 2.40 | 1.23 | 1.83 |
| 67 | 4.47 | F 51% | 1.45 | 2.53 | 1.30 | 1.76 |
| 68 | 4.49 | K 49% | 1.19 | 1.62 | 2.82 | 1.87 |
| 69 | 4.63 | F 48% | 1.56 | 1.83 | 1.19 | 1.53 |
| 70 | 4.66 | F 51% | 1.16 | 1.28 | 1.11 | 1.18 |
| 71 | 4.67 | F 56% | 1.21 | 1.21 | 1.34 | 1.26 |
| 72 | 4.73 | F 57% | 1.70 | 1.42 | 1.36 | 1.50 |
| 73 | 4.76 | F 62% | 1.81 | 1.89 | 1.08 | 1.59 |
| 74 | 4.79 | F 53% | 1.10 | 1.66 | 1.63 | 1.46 |
| 75 | 4.81 | F 56% | 0.99 | 1.93 | 1.21 | 1.38 |
| 76 | 4.87 | F 54% | 1.29 | 1.91 | 2.18 | 1.79 |
| 77 | 4.88 | K 48% | 1.66 | 1.69 | 1.37 | 1.57 |
| 78 | 5.02 | F 59% | 1.53 | 1.52 | 1.56 | 1.54 |
| 79 | 5.06 | F 59% | 1.24 | 1.35 | 0.65 | 1.08 |
| 80 | 5.09 | F 67% | 1.55 | 1.53 | 0.98 | 1.35 |
| 81 | 5.12 | F 60% | 1.21 | 2.20 | 1.79 | 1.73 |
| 82 | 5.19 | F 55% | 1.13 | 1.92 | 1.31 | 1.45 |
| 83 | 5.22 | F 63% | 1.13 | 1.48 | 1.64 | 1.42 |
| 84 | 5.30 | F 51% | 1.67 | 1.26 | 1.14 | 1.36 |
| 85 | 5.37 | F 64% | 1.08 | 1.54 | 0.97 | 1.20 |
| 86 | 5.41 | F 56% | 1.38 | 1.55 | 0.73 | 1.22 |
| 87 | 5.53 | F 69% | 1.34 | 1.19 | 1.15 | 1.23 |
| 88 | 5.55 | F 78% | 1.31 | 1.31 | 1.08 | 1.23 |
| 89 | 5.60 | F 68% | 0.72 | 1.64 | 1.09 | 1.15 |
| 90 | 5.63 | F 64% | 1.09 | 1.62 | 1.15 | 1.29 |
| 91 | 5.67 | F 62% | 1.28 | 1.48 | 0.96 | 1.24 |
| 92 | 5.71 | F 57% | 0.92 | 1.88 | 0.99 | 1.26 |
| 93 | 5.72 | F 69% | 0.90 | 1.74 | 1.09 | 1.24 |
| 94 | 5.78 | F 70% | 1.32 | 1.32 | 0.84 | 1.16 |
| 95 | 5.88 | F 72% | 0.98 | 1.07 | 1.11 | 1.06 |
| 96 | 5.91 | F 74% | 0.98 | 1.07 | 0.90 | 0.98 |
| 97 | 5.96 | F 73% | 1.09 | 1.29 | 1.13 | 1.17 |
| 98 | 5.99 | F 67% | 1.20 | 1.33 | 0.88 | 1.14 |
| 99 | 6.08 | F 73% | 0.90 | 1.51 | 1.16 | 1.19 |
| 100 | 6.11 | F 73% | 1.29 | 1.10 | 0.93 | 1.11 |
| 101 | 6.18 | F 73% | 0.93 | 1.54 | 0.95 | 1.14 |
| 102 | 6.25 | F 77% | 0.92 | 1.31 | 0.85 | 1.03 |
| 103 | 6.29 | F 74% | 0.92 | 1.51 | 0.81 | 1.08 |
| 104 | 6.36 | F 79% | 1.19 | 1.69 | 1.23 | 1.37 |
| 105 | 6.46 | F 62% | 1.18 | 1.08 | 0.74 | 1.00 |
| 106 | 6.51 | F 79% | 1.33 | 1.39 | 0.61 | 1.11 |
| 107 | 6.57 | F 76% | 1.07 | 1.12 | 0.86 | 1.02 |
| 108 | 6.74 | F 79% | 0.67 | 1.39 | 0.83 | 0.97 |
| 109 | 6.84 | F 82% | 0.67 | 1.23 | 0.61 | 0.84 |
| 110 | 6.88 | F 79% | 0.95 | 1.12 | 0.79 | 0.95 |
| 111 | 6.95 | F 81% | 0.81 | 0.88 | 0.68 | 0.79 |
| 112 | 7.02 | F 81% | 0.79 | 1.15 | 0.57 | 0.83 |
| 113 | 7.12 | F 80% | 0.73 | 1.24 | 0.91 | 0.96 |
| 114 | 7.18 | F 88% | 0.76 | 1.24 | 0.72 | 0.90 |
| 115 | 7.25 | F 84% | 0.85 | 1.00 | 0.37 | 0.74 |
| 116 | 7.26 | F 82% | 0.82 | 1.03 | 0.76 | 0.87 |
| 117 | 7.43 | F 87% | 0.89 | 0.85 | 0.90 | 0.88 |
| 118 | 7.47 | F 80% | 1.10 | 1.02 | 0.73 | 0.95 |
| 119 | 7.55 | F 85% | 1.26 | 0.92 | 0.76 | 0.98 |
| 120 | 7.62 | F 86% | 0.60 | 1.45 | 0.97 | 1.01 |
| 121 | 7.67 | F 77% | 1.26 | 0.60 | 1.00 | 0.95 |
| 122 | 7.78 | F 78% | 0.52 | 1.15 | 1.11 | 0.93 |
| 123 | 7.86 | F 88% | 0.93 | 0.85 | 0.72 | 0.83 |
| 124 | 8.00 | F 75% | 0.87 | 0.78 | 0.84 | 0.83 |
| 125 | 8.13 | F 79% | 0.73 | 0.65 | 0.90 | 0.76 |
| 126 | 8.18 | F 81% | 0.71 | 0.83 | 1.03 | 0.85 |
| 127 | 8.19 | F 79% | 0.85 | 0.66 | 0.69 | 0.74 |
| 128 | 8.27 | F 80% | 0.36 | 1.20 | 0.73 | 0.76 |
| 129 | 8.34 | F 82% | 0.90 | 0.98 | 0.88 | 0.92 |
| 130 | 8.45 | F 93% | 0.67 | 1.76 | 1.08 | 1.17 |
| 131 | 8.64 | F 83% | 0.68 | 0.95 | 0.74 | 0.79 |
| 132 | 8.73 | F 79% | 0.79 | 0.76 | 0.47 | 0.67 |
| 133 | 8.79 | F 78% | 1.27 | 1.22 | 0.81 | 1.10 |
| 134 | 8.93 | F 80% | 0.77 | 0.95 | 0.46 | 0.73 |
| 135 | 9.08 | F 92% | 0.94 | 1.41 | 0.98 | 1.11 |
| 136 | 9.24 | F 81% | 0.74 | 1.27 | 0.69 | 0.90 |
| 137 | 9.26 | F 80% | 0.38 | 1.12 | 0.29 | 0.60 |
| 138 | 9.40 | F 77% | 0.27 | 1.75 | 0.79 | 0.94 |
| 139 | 9.45 | F 87% | 0.56 | 1.19 | 1.21 | 0.99 |
| 140 | 9.52 | F 86% | 0.63 | 1.54 | 0.94 | 1.04 |
| 141 | 9.69 | F 72% | 1.16 | 0.78 | 0.71 | 0.88 |
| 142 | 9.83 | F 90% | 1.00 | 1.14 | 0.70 | 0.95 |
| 143 | 9.86 | F 86% | 1.13 | 1.86 | 1.36 | 1.45 |
| 144 | 10.05 | F 76% | 0.60 | 1.60 | 0.49 | 0.90 |
| 145 | 10.16 | F 74% | 0.39 | 0.93 | 0.55 | 0.63 |
| 146 | 10.22 | F 70% | 0.31 | 1.93 | 0.83 | 1.02 |
| 147 | 10.45 | F 88% | 0.54 | 1.38 | 0.38 | 0.77 |
| 148 | 10.50 | F 71% | 0.59 | 1.08 | 0.19 | 0.62 |
| 149 | 10.69 | F 77% | 1.23 | 0.82 | 0.85 | 0.97 |
| 150 | 10.83 | F 79% | 0.51 | 0.38 | 0.25 | 0.38 |
| 151 | 10.99 | F 76% | 0.44 | 0.44 | 0.77 | 0.55 |
| 152 | 11.10 | F 83% | 0.66 | 0.71 | 0.36 | 0.57 |
| 153 | 11.21 | F 80% | 0.80 | 0.91 | 0.59 | 0.77 |
| 154 | 11.39 | F 67% | 1.57 | 0.71 | 0.55 | 0.95 |
| 155 | 11.51 | F 79% | 0.72 | 0.59 | 0.28 | 0.53 |
| 156 | 11.62 | F 73% | 0.88 | 0.93 | 1.20 | 1.00 |
| 157 | 11.90 | F 76% | 1.48 | 1.18 | 0.69 | 1.12 |
| 158 | 11.99 | F 76% | 0.42 | 0.32 | 0.90 | 0.55 |
| 159 | 12.08 | F 70% | 0.95 | 1.66 | 0.45 | 1.02 |
| 160 | 12.20 | F 67% | 0.27 | 1.53 | 0.75 | 0.85 |
| 161 | 12.33 | F 68% | 0.85 | 0.30 | 0.52 | 0.56 |
| 162 | 12.48 | F 68% | 0.50 | 0.50 | 0.83 | 0.61 |
| 163 | 12.54 | F 82% | −0.17 | 0.36 | 0.31 | 0.17 |
| 164 | 12.78 | F 68% | 0.28 | 1.08 | 0.72 | 0.69 |
| 165 | 12.93 | Mg 52% | 1.36 | 0.20 | 0.59 | 0.72 |
| 166 | 13.01 | F 69% | 1.13 | 0.40 | 0.83 | 0.78 |
| 167 | 13.29 | F 69% | 1.26 | 0.66 | 1.02 | 0.98 |
| 168 | 13.57 | F 78% | 0.40 | 0.70 | 0.39 | 0.50 |
| 169 | 13.74 | F 66% | 2.26 | 0.88 | 0.67 | 1.27 |
| 170 | 13.84 | F 61% | 1.36 | 0.55 | 0.79 | 0.90 |
| 171 | 13.89 | F 78% | 0.34 | 0.63 | 0.31 | 0.43 |
| 172 | 14.08 | F 72% | 0.43 | 0.51 | 0.15 | 0.36 |
| 173 | 14.30 | F 79% | 1.07 | 0.91 | 0.65 | 0.88 |
| 174 | 14.59 | F 66% | 1.08 | 0.60 | 0.74 | 0.81 |
| 175 | 14.96 | F 84% | 0.43 | 0.99 | 0.69 | 0.70 |
| 176 | 15.10 | F 75% | 1.46 | 0.34 | 0.71 | 0.84 |
| 177 | 15.28 | F 88% | 1.13 | 0.98 | 0.64 | 0.92 |
| 178 | 15.56 | F 73% | 1.99 | 0.30 | 0.83 | 1.04 |
| 179 | 15.83 | F 72% | 0.40 | 1.65 | 0.44 | 0.83 |
| 180 | 15.88 | F 84% | 1.01 | 1.00 | 0.57 | 0.86 |

Over the whole mesh, with the branches numbered by frequency at each wave vector:

| Branch | Range (THz) | Mean γ | Its standard deviation | Heat capacity at 300 K (k) | Mostly |
| --- | --- | --- | --- | --- | --- |
| 1 | 0.16 to 1.04 | 3.11 | 1.42 | 0.999 | F 35% |
| 2 | 0.25 to 1.23 | 1.84 | 0.70 | 0.998 | Sn 39% |
| 3 | 0.43 to 1.34 | 2.53 | 1.04 | 0.997 | Sn 38% |
| 4 | 1.05 to 1.57 | 2.54 | 0.92 | 0.996 | Sn 38% |
| 5 | 1.23 to 1.64 | 2.37 | 0.54 | 0.995 | Sn 37% |
| 6 | 1.44 to 1.72 | 2.51 | 0.41 | 0.995 | F 40% |
| 7 | 1.52 to 1.79 | 2.43 | 0.45 | 0.994 | F 42% |
| 8 | 1.64 to 1.86 | 2.42 | 0.42 | 0.993 | F 41% |
| 9 | 1.79 to 1.93 | 2.27 | 0.35 | 0.993 | F 40% |
| 10 | 1.84 to 2.01 | 2.15 | 0.30 | 0.992 | F 38% |
| 11 | 1.94 to 2.08 | 2.12 | 0.29 | 0.991 | F 37% |
| 12 | 2.02 to 2.14 | 2.10 | 0.30 | 0.991 | F 37% |
| 13 | 2.07 to 2.19 | 2.04 | 0.25 | 0.990 | F 38% |
| 14 | 2.12 to 2.26 | 2.05 | 0.23 | 0.990 | F 40% |
| 15 | 2.19 to 2.33 | 2.06 | 0.24 | 0.989 | F 39% |
| 16 | 2.24 to 2.38 | 2.02 | 0.23 | 0.989 | F 41% |
| 17 | 2.29 to 2.42 | 2.03 | 0.21 | 0.988 | F 40% |
| 18 | 2.35 to 2.51 | 1.93 | 0.23 | 0.988 | F 40% |
| 19 | 2.38 to 2.54 | 1.99 | 0.27 | 0.987 | F 40% |
| 20 | 2.44 to 2.58 | 1.96 | 0.22 | 0.987 | F 40% |
| 21 | 2.50 to 2.63 | 1.96 | 0.21 | 0.986 | F 40% |
| 22 | 2.57 to 2.68 | 2.01 | 0.21 | 0.985 | F 41% |
| 23 | 2.62 to 2.71 | 2.05 | 0.24 | 0.985 | F 40% |
| 24 | 2.67 to 2.77 | 2.00 | 0.21 | 0.984 | F 38% |
| 25 | 2.73 to 2.82 | 2.05 | 0.21 | 0.984 | K 41% |
| 26 | 2.78 to 2.88 | 2.03 | 0.18 | 0.983 | K 42% |
| 27 | 2.82 to 2.94 | 2.03 | 0.18 | 0.983 | K 43% |
| 28 | 2.87 to 2.97 | 2.06 | 0.18 | 0.982 | K 46% |
| 29 | 2.92 to 3.01 | 2.09 | 0.19 | 0.981 | K 48% |
| 30 | 2.95 to 3.06 | 1.99 | 0.20 | 0.981 | K 47% |
| 31 | 2.98 to 3.11 | 1.97 | 0.17 | 0.980 | K 48% |
| 32 | 3.04 to 3.16 | 1.99 | 0.17 | 0.980 | K 49% |
| 33 | 3.07 to 3.21 | 1.96 | 0.16 | 0.979 | K 48% |
| 34 | 3.14 to 3.25 | 1.93 | 0.15 | 0.979 | K 48% |
| 35 | 3.19 to 3.30 | 1.93 | 0.18 | 0.978 | K 48% |
| 36 | 3.22 to 3.33 | 1.96 | 0.18 | 0.977 | K 48% |
| 37 | 3.27 to 3.38 | 1.96 | 0.15 | 0.977 | K 51% |
| 38 | 3.31 to 3.41 | 2.00 | 0.20 | 0.976 | K 49% |
| 39 | 3.37 to 3.46 | 1.95 | 0.20 | 0.976 | K 50% |
| 40 | 3.41 to 3.50 | 1.94 | 0.17 | 0.975 | K 50% |
| 41 | 3.44 to 3.53 | 1.94 | 0.16 | 0.974 | K 52% |
| 42 | 3.47 to 3.56 | 1.91 | 0.17 | 0.974 | K 53% |
| 43 | 3.52 to 3.61 | 1.98 | 0.16 | 0.973 | K 53% |
| 44 | 3.56 to 3.65 | 1.93 | 0.17 | 0.973 | K 53% |
| 45 | 3.59 to 3.68 | 1.86 | 0.15 | 0.972 | K 54% |
| 46 | 3.64 to 3.72 | 1.83 | 0.16 | 0.972 | K 54% |
| 47 | 3.66 to 3.75 | 1.81 | 0.16 | 0.971 | K 54% |
| 48 | 3.72 to 3.78 | 1.81 | 0.14 | 0.971 | K 53% |
| 49 | 3.76 to 3.83 | 1.77 | 0.12 | 0.970 | K 52% |
| 50 | 3.80 to 3.87 | 1.76 | 0.13 | 0.969 | K 53% |
| 51 | 3.82 to 3.91 | 1.75 | 0.12 | 0.969 | K 52% |
| 52 | 3.85 to 3.93 | 1.73 | 0.11 | 0.968 | K 52% |
| 53 | 3.89 to 3.97 | 1.69 | 0.13 | 0.968 | K 53% |
| 54 | 3.92 to 4.01 | 1.70 | 0.16 | 0.967 | K 53% |
| 55 | 3.95 to 4.06 | 1.70 | 0.13 | 0.966 | K 51% |
| 56 | 4.00 to 4.09 | 1.65 | 0.12 | 0.966 | K 50% |
| 57 | 4.04 to 4.12 | 1.68 | 0.11 | 0.965 | K 49% |
| 58 | 4.08 to 4.16 | 1.65 | 0.12 | 0.964 | K 47% |
| 59 | 4.12 to 4.22 | 1.62 | 0.12 | 0.964 | K 44% |
| 60 | 4.17 to 4.26 | 1.65 | 0.13 | 0.963 | K 44% |
| 61 | 4.20 to 4.29 | 1.63 | 0.13 | 0.962 | K 44% |
| 62 | 4.26 to 4.32 | 1.64 | 0.13 | 0.962 | K 44% |
| 63 | 4.29 to 4.36 | 1.64 | 0.15 | 0.961 | F 44% |
| 64 | 4.34 to 4.43 | 1.62 | 0.16 | 0.960 | F 45% |
| 65 | 4.38 to 4.47 | 1.56 | 0.10 | 0.959 | F 47% |
| 66 | 4.42 to 4.51 | 1.59 | 0.12 | 0.959 | F 48% |
| 67 | 4.45 to 4.56 | 1.59 | 0.11 | 0.958 | F 48% |
| 68 | 4.51 to 4.60 | 1.58 | 0.11 | 0.957 | F 50% |
| 69 | 4.54 to 4.63 | 1.53 | 0.11 | 0.956 | F 51% |
| 70 | 4.59 to 4.69 | 1.52 | 0.13 | 0.955 | F 52% |
| 71 | 4.63 to 4.72 | 1.48 | 0.11 | 0.955 | F 52% |
| 72 | 4.68 to 4.78 | 1.50 | 0.13 | 0.954 | F 53% |
| 73 | 4.73 to 4.81 | 1.47 | 0.11 | 0.953 | F 54% |
| 74 | 4.77 to 4.86 | 1.47 | 0.10 | 0.952 | F 55% |
| 75 | 4.81 to 4.91 | 1.46 | 0.09 | 0.951 | F 56% |
| 76 | 4.85 to 4.94 | 1.47 | 0.09 | 0.950 | F 57% |
| 77 | 4.88 to 5.01 | 1.45 | 0.11 | 0.949 | F 56% |
| 78 | 4.96 to 5.04 | 1.42 | 0.10 | 0.948 | F 60% |
| 79 | 5.01 to 5.09 | 1.43 | 0.11 | 0.947 | F 60% |
| 80 | 5.04 to 5.13 | 1.36 | 0.09 | 0.946 | F 61% |
| 81 | 5.08 to 5.19 | 1.39 | 0.10 | 0.946 | F 60% |
| 82 | 5.14 to 5.24 | 1.36 | 0.10 | 0.944 | F 59% |
| 83 | 5.17 to 5.31 | 1.36 | 0.10 | 0.943 | F 61% |
| 84 | 5.22 to 5.36 | 1.35 | 0.11 | 0.942 | F 62% |
| 85 | 5.27 to 5.41 | 1.32 | 0.10 | 0.941 | F 62% |
| 86 | 5.31 to 5.45 | 1.29 | 0.09 | 0.940 | F 63% |
| 87 | 5.37 to 5.52 | 1.30 | 0.10 | 0.939 | F 66% |
| 88 | 5.48 to 5.57 | 1.27 | 0.10 | 0.938 | F 68% |
| 89 | 5.52 to 5.62 | 1.25 | 0.10 | 0.936 | F 67% |
| 90 | 5.56 to 5.67 | 1.20 | 0.10 | 0.935 | F 68% |
| 91 | 5.62 to 5.72 | 1.18 | 0.09 | 0.934 | F 69% |
| 92 | 5.67 to 5.77 | 1.18 | 0.10 | 0.933 | F 70% |
| 93 | 5.72 to 5.83 | 1.12 | 0.09 | 0.932 | F 71% |
| 94 | 5.77 to 5.88 | 1.12 | 0.09 | 0.931 | F 70% |
| 95 | 5.84 to 5.95 | 1.10 | 0.08 | 0.929 | F 70% |
| 96 | 5.89 to 6.00 | 1.10 | 0.08 | 0.928 | F 72% |
| 97 | 5.93 to 6.05 | 1.09 | 0.08 | 0.927 | F 73% |
| 98 | 6.00 to 6.10 | 1.10 | 0.09 | 0.926 | F 72% |
| 99 | 6.04 to 6.17 | 1.10 | 0.08 | 0.924 | F 73% |
| 100 | 6.11 to 6.21 | 1.10 | 0.07 | 0.923 | F 73% |
| 101 | 6.16 to 6.27 | 1.08 | 0.08 | 0.921 | F 74% |
| 102 | 6.22 to 6.35 | 1.09 | 0.06 | 0.920 | F 75% |
| 103 | 6.29 to 6.43 | 1.09 | 0.08 | 0.918 | F 77% |
| 104 | 6.36 to 6.53 | 1.11 | 0.10 | 0.916 | F 77% |
| 105 | 6.42 to 6.60 | 1.06 | 0.08 | 0.914 | F 75% |
| 106 | 6.50 to 6.66 | 1.02 | 0.07 | 0.913 | F 75% |
| 107 | 6.54 to 6.73 | 1.02 | 0.10 | 0.911 | F 77% |
| 108 | 6.61 to 6.79 | 1.02 | 0.11 | 0.909 | F 78% |
| 109 | 6.74 to 6.87 | 0.96 | 0.08 | 0.907 | F 76% |
| 110 | 6.80 to 6.94 | 0.96 | 0.08 | 0.905 | F 77% |
| 111 | 6.89 to 7.02 | 0.90 | 0.08 | 0.903 | F 78% |
| 112 | 6.99 to 7.11 | 0.92 | 0.08 | 0.901 | F 79% |
| 113 | 7.04 to 7.19 | 0.93 | 0.06 | 0.899 | F 80% |
| 114 | 7.12 to 7.26 | 0.93 | 0.06 | 0.897 | F 80% |
| 115 | 7.18 to 7.35 | 0.89 | 0.05 | 0.895 | F 79% |
| 116 | 7.29 to 7.43 | 0.85 | 0.07 | 0.892 | F 79% |
| 117 | 7.38 to 7.53 | 0.87 | 0.08 | 0.889 | F 78% |
| 118 | 7.46 to 7.61 | 0.89 | 0.09 | 0.887 | F 81% |
| 119 | 7.53 to 7.70 | 0.88 | 0.08 | 0.885 | F 82% |
| 120 | 7.58 to 7.74 | 0.88 | 0.08 | 0.884 | F 83% |
| 121 | 7.66 to 7.81 | 0.89 | 0.06 | 0.881 | F 83% |
| 122 | 7.75 to 7.91 | 0.89 | 0.08 | 0.879 | F 83% |
| 123 | 7.85 to 7.97 | 0.91 | 0.08 | 0.877 | F 83% |
| 124 | 7.90 to 8.04 | 0.87 | 0.08 | 0.875 | F 81% |
| 125 | 8.00 to 8.14 | 0.86 | 0.07 | 0.872 | F 82% |
| 126 | 8.09 to 8.22 | 0.83 | 0.09 | 0.869 | F 82% |
| 127 | 8.20 to 8.34 | 0.84 | 0.09 | 0.867 | F 82% |
| 128 | 8.27 to 8.38 | 0.84 | 0.07 | 0.865 | F 82% |
| 129 | 8.33 to 8.48 | 0.87 | 0.07 | 0.862 | F 82% |
| 130 | 8.43 to 8.60 | 0.89 | 0.07 | 0.858 | F 86% |
| 131 | 8.57 to 8.69 | 0.98 | 0.16 | 0.855 | F 85% |
| 132 | 8.66 to 8.79 | 1.04 | 0.15 | 0.852 | F 85% |
| 133 | 8.74 to 8.93 | 0.85 | 0.10 | 0.849 | F 81% |
| 134 | 8.88 to 9.04 | 0.82 | 0.09 | 0.845 | F 82% |
| 135 | 8.99 to 9.18 | 0.84 | 0.12 | 0.841 | F 86% |
| 136 | 9.11 to 9.30 | 0.93 | 0.13 | 0.837 | F 85% |
| 137 | 9.24 to 9.37 | 0.98 | 0.15 | 0.834 | F 83% |
| 138 | 9.34 to 9.48 | 0.98 | 0.12 | 0.831 | F 83% |
| 139 | 9.36 to 9.57 | 1.00 | 0.14 | 0.828 | F 83% |
| 140 | 9.49 to 9.70 | 1.05 | 0.11 | 0.824 | F 82% |
| 141 | 9.63 to 9.79 | 0.99 | 0.12 | 0.821 | F 78% |
| 142 | 9.76 to 9.94 | 0.98 | 0.11 | 0.817 | F 82% |
| 143 | 9.85 to 10.04 | 0.94 | 0.15 | 0.813 | F 80% |
| 144 | 10.02 to 10.19 | 0.96 | 0.14 | 0.808 | F 80% |
| 145 | 10.17 to 10.33 | 0.67 | 0.11 | 0.803 | F 77% |
| 146 | 10.23 to 10.45 | 0.80 | 0.17 | 0.800 | F 77% |
| 147 | 10.40 to 10.61 | 0.73 | 0.12 | 0.795 | F 76% |
| 148 | 10.49 to 10.70 | 0.78 | 0.18 | 0.792 | F 77% |
| 149 | 10.59 to 10.84 | 0.77 | 0.18 | 0.788 | F 78% |
| 150 | 10.77 to 10.96 | 0.74 | 0.18 | 0.782 | F 77% |
| 151 | 10.93 to 11.20 | 0.62 | 0.09 | 0.775 | F 78% |
| 152 | 11.07 to 11.30 | 0.63 | 0.11 | 0.772 | F 80% |
| 153 | 11.18 to 11.39 | 0.63 | 0.12 | 0.767 | F 74% |
| 154 | 11.33 to 11.49 | 0.73 | 0.12 | 0.763 | F 72% |
| 155 | 11.45 to 11.60 | 0.64 | 0.13 | 0.759 | F 76% |
| 156 | 11.61 to 11.81 | 0.83 | 0.12 | 0.753 | F 77% |
| 157 | 11.80 to 11.95 | 0.97 | 0.14 | 0.747 | F 76% |
| 158 | 11.93 to 12.06 | 0.84 | 0.17 | 0.742 | F 72% |
| 159 | 12.04 to 12.18 | 0.79 | 0.14 | 0.739 | F 65% |
| 160 | 12.12 to 12.29 | 0.73 | 0.20 | 0.735 | F 69% |
| 161 | 12.23 to 12.46 | 0.54 | 0.21 | 0.730 | F 71% |
| 162 | 12.36 to 12.55 | 0.41 | 0.20 | 0.725 | F 72% |
| 163 | 12.52 to 12.76 | 0.56 | 0.21 | 0.719 | F 67% |
| 164 | 12.66 to 12.91 | 0.67 | 0.12 | 0.715 | F 62% |
| 165 | 12.76 to 13.08 | 0.65 | 0.14 | 0.709 | F 66% |
| 166 | 12.96 to 13.28 | 0.74 | 0.14 | 0.701 | F 66% |
| 167 | 13.21 to 13.50 | 0.94 | 0.13 | 0.692 | F 66% |
| 168 | 13.49 to 13.69 | 0.79 | 0.16 | 0.685 | F 71% |
| 169 | 13.60 to 13.79 | 0.86 | 0.15 | 0.681 | F 69% |
| 170 | 13.74 to 14.03 | 0.70 | 0.17 | 0.674 | F 76% |
| 171 | 13.90 to 14.17 | 0.78 | 0.17 | 0.667 | F 76% |
| 172 | 14.05 to 14.52 | 0.68 | 0.13 | 0.659 | F 76% |
| 173 | 14.27 to 14.84 | 0.74 | 0.09 | 0.648 | F 74% |
| 174 | 14.60 to 14.99 | 0.81 | 0.07 | 0.640 | F 75% |
| 175 | 14.84 to 15.18 | 0.77 | 0.06 | 0.632 | F 78% |
| 176 | 15.01 to 15.41 | 0.86 | 0.05 | 0.625 | F 76% |
| 177 | 15.19 to 15.62 | 0.85 | 0.05 | 0.619 | F 82% |
| 178 | 15.51 to 15.87 | 0.96 | 0.05 | 0.610 | F 74% |
| 179 | 15.79 to 16.18 | 0.85 | 0.03 | 0.596 | F 78% |
| 180 | 15.90 to 16.31 | 0.83 | 0.02 | 0.591 | F 72% |

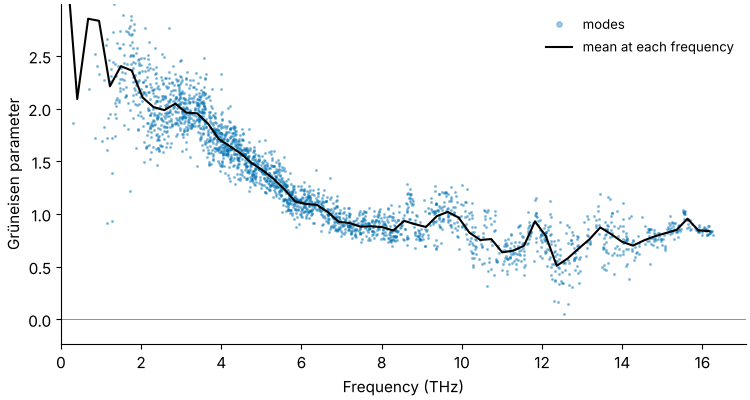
The volume Grüneisen parameters of 2,500 modes of S73 picked at random from the mesh, of which 18 lie outside the plot. A positive one softens as the crystal swells. Modes with a negative one hold 0.0% of the heat capacity at 300 K.

#### Expansion to first order

Warming at a fixed cell builds up a thermal pressure, positive in compression, whose slope with temperature is Σ c·γᵢ/V over the modes, where c is a mode's heat capacity. Letting the cell yield turns that into α = S·Σ c·γ/V. At 300 K, Cv = 2.6779 k per atom and V = 14.774 Å³ per atom, so Cv/V = 2.5025 MPa/K.

| Direction | γ, weighted by heat capacity | Thermal pressure's slope (MPa/K) | α (10⁻⁶/K) |
| --- | --- | --- | --- |
| xx | 1.362 | 3.408 | 26.65 |
| yy | 1.520 | 3.804 | 27.65 |
| zz | 1.310 | 3.277 | 26.32 |
| yz | −0.118 | −0.297 | −3.81 |
| xz | 0.034 | 0.085 | 5.24 |
| xy | −0.053 | −0.132 | −2.21 |

The first three add up to a volume coefficient of 80.6×10⁻⁶/K, and the shears are engineering strains. The tensor's principal values are 23.7, 26.3, 30.6×10⁻⁶/K. Zero-point motion alone swells the static cell by 1.10% in volume. The heat capacity at constant pressure adds T·V·α·C·α, which is 0.0912 k per atom at 300 K.

| T (K) | γ = αBV/Cv | α along a (10⁻⁶/K) | along b | along c | α volume | Volume over the static one (%) | Cp (J/(K mol of atoms)) |
| --- | --- | --- | --- | --- | --- | --- | --- |
| 30 | 2.127 | 4.98 | 2.38 | 5.92 | 12.94 | 1.117 | 2.304 |
| 40 | 1.997 | 7.80 | 4.86 | 9.10 | 21.24 | 1.134 | 4.030 |
| 50 | 1.896 | 10.34 | 7.44 | 11.88 | 29.08 | 1.159 | 5.817 |
| 75 | 1.719 | 15.14 | 13.00 | 16.86 | 44.59 | 1.252 | 9.868 |
| 100 | 1.607 | 18.33 | 17.06 | 19.91 | 55.13 | 1.378 | 13.091 |
| 125 | 1.533 | 20.58 | 19.96 | 21.91 | 62.43 | 1.525 | 15.593 |
| 150 | 1.483 | 22.24 | 22.04 | 23.29 | 67.66 | 1.688 | 17.528 |
| 200 | 1.422 | 24.46 | 24.68 | 25.01 | 74.35 | 2.045 | 20.210 |
| 250 | 1.389 | 25.80 | 26.20 | 25.98 | 78.22 | 2.427 | 21.898 |
| 300 | 1.370 | 26.65 | 27.12 | 26.57 | 80.62 | 2.825 | 23.024 |
| 350 | 1.357 | 27.21 | 27.72 | 26.95 | 82.18 | 3.232 | 23.822 |
| 400 | 1.349 | 27.61 | 28.13 | 27.21 | 83.25 | 3.646 | 24.421 |
| 450 | 1.343 | 27.89 | 28.42 | 27.40 | 84.01 | 4.064 | 24.892 |
| 500 | 1.339 | 28.09 | 28.63 | 27.53 | 84.57 | 4.485 | 25.279 |
| 600 | 1.334 | 28.37 | 28.91 | 27.71 | 85.32 | 5.335 | 25.898 |
| 700 | 1.330 | 28.55 | 29.09 | 27.82 | 85.78 | 6.191 | 26.395 |

Under 30 K the mesh is too coarse for the few modes that count. By 800 K the strain from warming has passed 1.7% in the mean or 3% in one direction, and a theory of first order gives no value.

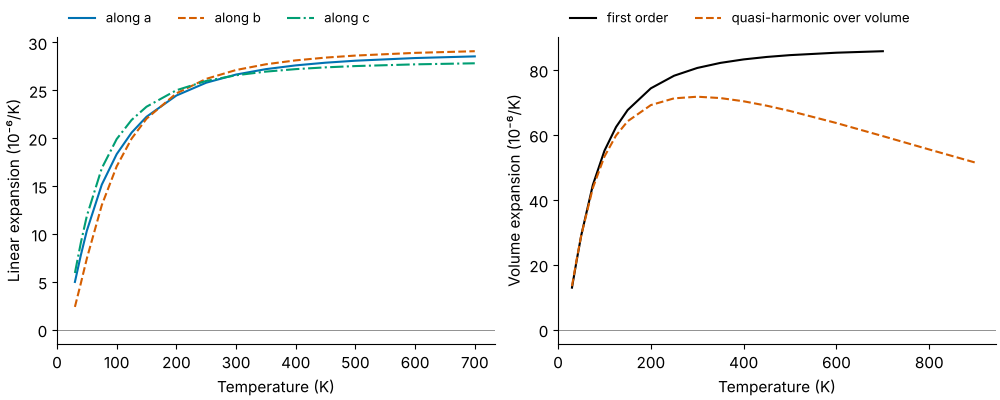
The coefficients of thermal expansion of S73, along the conventional cell's axes to first order (left) and of its volume (right). The first-order curves end before the strain from warming passes 1.7% in the mean or 3% in one direction. The quasi-harmonic curve ends where its least free energy leaves the volumes in the fit, or at 1,000 K.

#### The quasi-harmonic approximation over volume

At each of these volumes the cell's shape and the atoms were relaxed in the static potential, and the phonons were calculated again. Energies are in meV per atom, the static one being measured from the static minimum.

| Change (%) | Volume (Å³/atom) | Static energy | Static pressure (GPa) | Lowest mode (THz) | Mean (THz) | Phonons' free energy at 0 K | 300 K | 600 K | 900 K | In the fit |
| --- | --- | --- | --- | --- | --- | --- | --- | --- | --- | --- |
| −3.5 | 14.257 | 2.63 | 1.700 | 0.18 | 6.887 | 42.72 | −0.76 | −116.52 | −271.25 | no |
| −2.0 | 14.479 | 0.83 | 0.919 | 0.17 | 6.771 | 42.00 | −2.44 | −119.68 | −275.92 | yes |
| −1.0 | 14.626 | 0.20 | 0.442 | 0.16 | 6.697 | 41.54 | −3.56 | −121.76 | −279.01 | yes |
| 0.0 | 14.774 | 0.00 | 0.000 | 0.16 | 6.626 | 41.10 | −4.65 | −123.83 | −282.07 | yes |
| 1.0 | 14.922 | 0.19 | −0.408 | 0.15 | 6.558 | 40.68 | −5.76 | −125.92 | −285.18 | yes |
| 2.0 | 15.070 | 0.74 | −0.782 | 0.14 | 6.493 | 40.28 | −6.87 | −128.03 | −288.31 | yes |
| 3.5 | 15.291 | 2.17 | −1.270 | 0.09 | 6.408 | 39.75 | −8.37 | −130.89 | −292.55 | yes |
| 5.0 | 15.513 | 4.21 | −1.665 | 0.10 | 6.341 | 39.34 | −9.45 | −132.95 | −295.62 | yes |
| 7.0 | 15.808 | 7.71 | −2.118 | 0.07 | 6.261 | 38.84 | −10.86 | −135.63 | −299.60 | yes |
| 9.5 | 16.178 | 13.12 | −2.555 | 0.05 | 6.177 | 38.32 | −12.49 | −138.78 | −304.28 | no |

Modes that are imaginary or under 0.1 THz are left out of the sums, and take their entropy with them. So the fit uses the longest run of volumes round the static one in which a real lowest mode keeps a third of its frequency, the share that is left out changes by under 0.05%, the cell relaxed, and the results lie on smooth curves.

The static energy is fitted by a third-order Birch–Murnaghan curve, which gives the calculated pressures within 0.03 GPa, and the phonons' free energy by a parabola, which misses it at 300 K by at most 0.133 meV per atom. Their sum F is least at the equilibrium volume. There B = V·∂²F/∂V², α = (∂s/∂V)/B with s the entropy, and Cp = Cv + T·V·B·α².

| T (K) | Volume (Å³/atom) | B (GPa) | α volume (10⁻⁶/K) | The same to first order | Cp (J/(K mol of atoms)) |
| --- | --- | --- | --- | --- | --- |
| 0 | 14.9290 | 42.3 | 0.0 | 0.0 | 0.000 |
| 50 | 14.9373 | 42.2 | 29.1 | 29.1 | 5.978 |
| 75 | 14.9513 | 42.1 | 43.7 | 44.6 | 10.039 |
| 100 | 14.9696 | 41.9 | 53.3 | 55.1 | 13.253 |
| 125 | 14.9908 | 41.7 | 59.8 | 62.4 | 15.738 |
| 150 | 15.0141 | 41.6 | 64.2 | 67.7 | 17.651 |
| 200 | 15.0643 | 41.3 | 69.2 | 74.3 | 20.277 |
| 250 | 15.1175 | 41.1 | 71.3 | 78.2 | 21.897 |
| 300 | 15.1717 | 40.9 | 71.8 | 80.6 | 22.946 |
| 350 | 15.2262 | 40.8 | 71.3 | 82.2 | 23.658 |
| 400 | 15.2804 | 40.7 | 70.3 | 83.3 | 24.163 |
| 450 | 15.3336 | 40.7 | 69.0 | 84.0 | 24.531 |
| 500 | 15.3861 | 40.8 | 67.4 | 84.6 | 24.807 |
| 600 | 15.4871 | 41.2 | 63.6 | 85.3 | 25.180 |
| 700 | 15.5829 | 41.8 | 59.6 | 85.8 | 25.405 |
| 800 | 15.6730 | 42.5 | 55.5 | none | 25.539 |
| 900 | 15.7571 | 43.5 | 51.4 | none | 25.616 |

By 1000 K the least free energy has left the volumes in the fit, and no value is given.

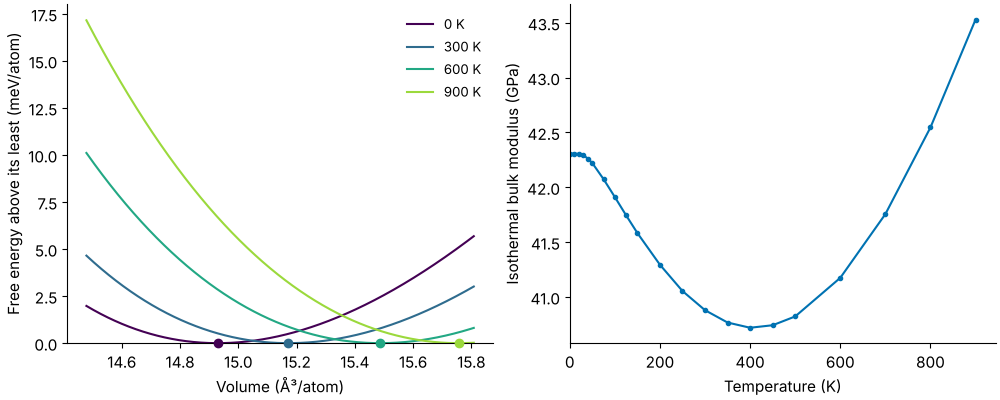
The fitted quasi-harmonic free energy of S73 against volume, each curve measured from its own lowest value, with a dot on each minimum that lies inside the range (left). The bulk modulus is the curvature at the minimum (right).

#### Error bars

The first-order calculation was repeated with a supercell of 240 atoms, a mesh of 6×6×4 and strains of ±1.0%. Its lowest mode is 0.27 THz. At 300 K the two runs give the following.

| Run | α along a (10⁻⁶/K) | along b | along c | α volume | γ = αBV/Cv | Static B (GPa) | Cp (J/(K mol of atoms)) | Entropy (J/(K mol of atoms)) |
| --- | --- | --- | --- | --- | --- | --- | --- | --- |
| Main | 26.65 | 27.12 | 26.57 | 80.62 | 1.37 | 42.51 | 23.02 | 29.39 |
| Repeated | 27.38 | 27.83 | 24.33 | 80.12 | 1.36 | 42.52 | 23.03 | 29.43 |

The fit over volume was repeated without an outer volume.

| Fit | B (GPa) | α volume (10⁻⁶/K) |
| --- | --- | --- |
| All volumes | 40.88 | 71.76 |
| Without the smallest | 42.08 | 70.48 |
| Without the largest | 39.98 | 74.65 |

The potential was tested against r²SCAN+rVV10 in a cell of 60 atoms of S73, at rest and with every atom moved at random by about 0.06 Å along each axis, one way and then the opposite way. The part of the forces that changes sign is harmonic, and the part that keeps its sign is anharmonic.

| Part | DFT's rms force (eV/Å) | The potential's over DFT's, by least squares | Rms miss |
| --- | --- | --- | --- |
| Harmonic | 0.5982 | 0.99 | 3% |
| Anharmonic | 0.1285 | 1.00 | 4% |

Scaling each set of constants to match DFT gives a further row. The expansion goes as the cubic constants over the square of the harmonic ones, γ as their plain ratio, B as the harmonic ones, and the entropy as −1.5R times their logarithm.

| Value | Source | Arithmetic | Change |
| --- | --- | --- | --- |
| Volume expansion, first order (10⁻⁶/K) | supercell, mesh and strain | 80.12 − 80.62 | −0.50 |
| Volume expansion, first order (10⁻⁶/K) | the two theories | 71.76 − 80.62 | −8.86 |
| Volume expansion, first order (10⁻⁶/K) | the potential against DFT | 80.62 × (0.99²/1.00 − 1) | −1.60 |
| Volume expansion, quasi-harmonic over volume (10⁻⁶/K) | the two theories | 80.62 − 71.76 | 8.86 |
| Volume expansion, quasi-harmonic over volume (10⁻⁶/K) | the fit's range | 74.65 − 71.76 | 2.89 |
| Volume expansion, quasi-harmonic over volume (10⁻⁶/K) | the potential against DFT | 71.76 × (0.99²/1.00 − 1) | −1.43 |
| Grüneisen parameter, αBV/Cv | supercell, mesh and strain | 1.36 − 1.37 | −0.01 |
| Grüneisen parameter, αBV/Cv | the two theories | −8.86 × 0.0170, which is BV/Cv in 10⁶ K | −0.15 |
| Grüneisen parameter, αBV/Cv | the potential against DFT | 1.37 × (0.99/1.00 − 1) | −0.01 |
| Cp (J/(K mol of atoms)) | supercell, mesh and strain | 23.03 − 23.02 | 0.01 |
| Cp (J/(K mol of atoms)) | the expansion's bar | 2 × 9.02/80.62 × 0.76, which is Cp − Cv | 0.17 |
| Vibrational entropy (J/(K mol of atoms)) | supercell, mesh and strain | 29.43 − 29.39 | 0.04 |
| Vibrational entropy (J/(K mol of atoms)) | the potential against DFT | 1.5R × ln 0.99 | −0.13 |
| Static bulk modulus (GPa) | supercell, mesh and strain | 42.52 − 42.51 | 0.01 |
| Static bulk modulus (GPa) | the potential against DFT | 42.51 × (1/0.99 − 1) | 0.43 |
| Bulk modulus, quasi-harmonic over volume (GPa) | the fit's range | 42.08 − 40.88 | 1.20 |
| Bulk modulus, quasi-harmonic over volume (GPa) | the potential against DFT | 40.88 × (1/0.99 − 1) | 0.41 |

A value's bar is the root of the sum of the squares of its changes, and at least one in the last place that is printed.

### The polymorph's values

| At 300 K | Value | Error bar | The bar covers |
| --- | --- | --- | --- |
| Volume expansion, first order (10⁻⁶/K) | 80.6 | ±9.0 | supercell, mesh and strain; the two theories; the potential against DFT |
| Volume expansion, quasi-harmonic over volume (10⁻⁶/K) | 71.8 | ±9.4 | the two theories; the fit's range; the potential against DFT |
| Grüneisen parameter, αBV/Cv | 1.37 | ±0.15 | supercell, mesh and strain; the two theories; the potential against DFT |
| Cp (J/(K mol of atoms)) | 23.02 | ±0.17 | supercell, mesh and strain; the expansion's bar |
| Vibrational entropy (J/(K mol of atoms)) | 29.39 | ±0.14 | supercell, mesh and strain; the potential against DFT |
| Static bulk modulus (GPa) | 42.5 | ±0.4 | supercell, mesh and strain; the potential against DFT |
| Bulk modulus, quasi-harmonic over volume (GPa) | 40.9 | ±1.3 | the fit's range; the potential against DFT |
| Cp (J/(g K)) | 0.677 | ±0.005 | supercell, mesh and strain; the expansion's bar |
| Debye temperature of the hot limit, from the mean square frequency (K) | 473 | not calculated | nothing |

The linear expansion of S73 at 300 K, to first order and in 10⁻⁶/K, is:

| Run | Along a | Along b | Along c | Least principal value | Middle | Greatest |
| --- | --- | --- | --- | --- | --- | --- |
| Main | 26.6 | 27.1 | 26.6 | 23.7 | 26.3 | 30.6 |
| Repeated with other settings | 27.4 | 27.8 | 24.3 | 21.9 | 26.0 | 32.2 |

As a test, six supercells were drawn from the harmonic phonons' own distribution of displacements, with zero-point motion. This is the rms force that the harmonic constants miss in them, as a share of the whole, at the first of 100, 300 and 600 K where it passes 40%. A large share need not shift an element's mean frequency much.

| T (K) | All atoms of S73 | F | Mg | K | Zn | Sn |
| --- | --- | --- | --- | --- | --- | --- |
| 300 | 36% | 36% | 28% | 45% | 34% | 34% |
| 600 | 61% | 60% | 41% | 77% | 52% | 44% |

No bar covers anharmonicity beyond the quasi-harmonic level or the functional's error. The test against DFT enters only as overall ratios of the forces in a fixed cell, and strains nothing, so the potential's error can be far over these bars, most of all in the bulk modulus. In S73 61% of the rms force at 600 K isn't harmonic, so its values at that temperature and above are rough. For K in S73 45% of the rms force isn't harmonic at 300 K, so that element's motion is rough from there. No separate long-range electric term is added to the phonons, so the splitting of longitudinal from transverse optical modes is missing at Γ and rough near it. Values above room temperature assume that the phase survives.

The route over volume fits a parabola to the phonons' free energy and entropy. On the same volumes, other polynomials give:

| T (K) | Fit | Volume expansion (10⁻⁶/K) | Bulk modulus (GPa) |
| --- | --- | --- | --- |
| 600 | Parabola, as above | 63.6 | 41.2 |
| 600 | Cubic | 52.5 | 49.8 |
| 600 | Quartic | 53.3 | 47.1 |



The quasi-harmonic bulk modulus rises on warming here, which is suspect. The scan over volume keeps the shape of least static energy at each volume, and not that of least free energy. In another structure, where that was tested by freeing all six strains, it had left the expansion above 300 K too low. So the quasi-harmonic values are rough, most of all when hot.

## Powder patterns and thermal motion of polymorph S73

DFT here is VASP in r²SCAN+rVV10.

The phonons here are calculated in the learned interatomic potential that was used for the structure search.

A powder pattern is how a laboratory would recognise the phase. The lines' places follow from the cell by Bragg's law, λ = 2d sin θ, and their strengths from the structure factor F = Σ f·exp(−2π² g·U·g)·exp(2πi g·r), summed over the atoms. Here g is the reciprocal vector of length 1/d, r an atom's place, U its tensor of mean square displacements, and f its scattering strength. For X-rays f starts at the atomic number and falls with sin θ/λ, and for neutrons it's a fixed length, which doesn't grow with the atomic number. Both come from standard tables for neutral, natural atoms. The wavelength is set to λ = 1.5406 Å (copper Kα₁) throughout.

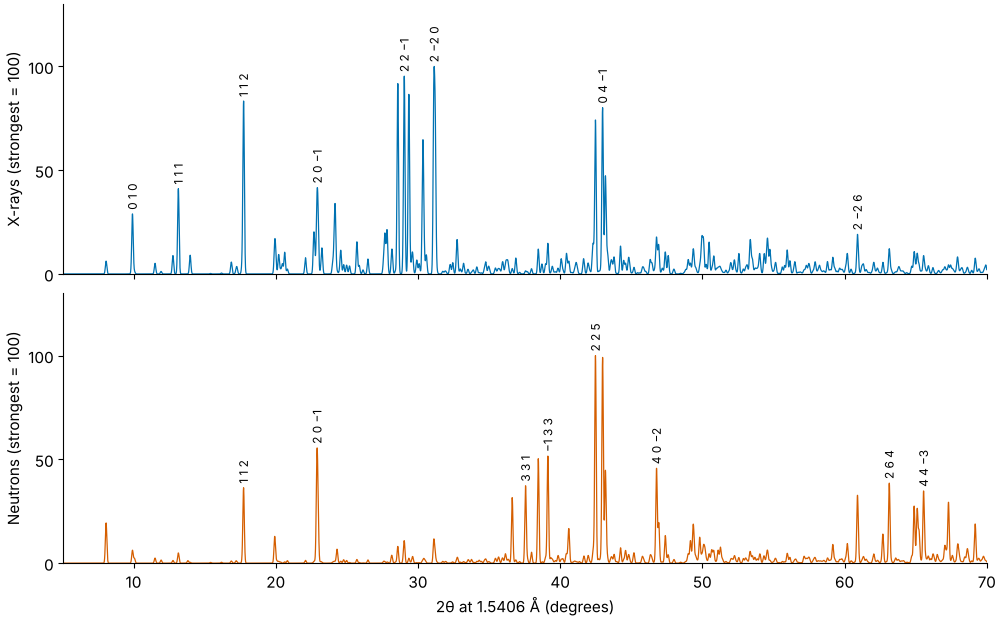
The calculated powder pattern of S73, for X-rays (top) and neutrons (bottom). Lines are given a full width of 0.12°, and some strong peaks are labelled, in the conventional cell of S73, by the reflection that adds the most at their top.

### Polymorph S73

DFT's static cell, in P1, has a = 9.018, b = 9.218 and c = 11.267 Å, with α = 76.7°, β = 79.1° and γ = 77.2°. The thermal strain comes from the learned potential's phonons in twelve strained cells. To first order it is the elastic compliance times Σ E·γ/V, where E is a mode's energy with its zero-point part, γ its Grüneisen tensor and V the volume. At 300 K that gives 0.95%, 0.97% and 0.89% along a, b and c. The cell then has a = 9.104, b = 9.307 and c = 11.368 Å, with α = 76.8°, β = 79.0° and γ = 77.3°, which is 2.9% larger in volume. The fractional coordinates are left as DFT's.

#### Thermal motion

An atom of mass m has U = Σ E·e·e*/(m·ω²), averaged over the mesh's wave vectors and summed over the branches, where E is a mode's energy with its zero-point part and e the atom's part of its eigenvector. These come from the learned potential's harmonic phonons, on a mesh of 8×6×6. A finite mesh misses a little of the longest waves' motion. At 300 K the distinct sites have the following, in Å², with B = 8π²U for the mean.

| Element and Wyckoff letter | x | y | z | Least U | Middle | Greatest | Mean U | B |
| --- | --- | --- | --- | --- | --- | --- | --- | --- |
| F a | 0.9491 | 0.1859 | 0.8431 | 0.0102 | 0.0238 | 0.0319 | 0.0220 | 1.73 |
| F a | 0.8195 | 0.3561 | 0.6222 | 0.0117 | 0.0190 | 0.0678 | 0.0329 | 2.59 |
| F a | 0.7058 | 0.4311 | 0.8463 | 0.0102 | 0.0184 | 0.0262 | 0.0183 | 1.44 |
| F a | 0.1654 | 0.3364 | 0.5518 | 0.0152 | 0.0263 | 0.0588 | 0.0335 | 2.64 |
| F a | 0.7119 | 0.1384 | 0.5180 | 0.0111 | 0.0137 | 0.0271 | 0.0173 | 1.36 |
| F a | 0.9151 | 0.9196 | 0.7775 | 0.0122 | 0.0171 | 0.0302 | 0.0199 | 1.57 |
| F a | 0.6715 | 0.8904 | 0.4581 | 0.0100 | 0.0141 | 0.0201 | 0.0147 | 1.16 |
| F a | 0.6425 | 0.3209 | 0.2947 | 0.0088 | 0.0223 | 0.0369 | 0.0227 | 1.79 |
| F a | 0.4294 | 0.1599 | 0.4411 | 0.0108 | 0.0147 | 0.0216 | 0.0157 | 1.24 |
| F a | 0.8652 | 0.0656 | 0.2925 | 0.0081 | 0.0185 | 0.0247 | 0.0171 | 1.35 |
| F a | 0.5781 | 0.0627 | 0.2274 | 0.0085 | 0.0158 | 0.0221 | 0.0155 | 1.22 |
| F a | 0.7959 | 0.6695 | 0.6800 | 0.0134 | 0.0327 | 0.0468 | 0.0310 | 2.45 |
| F a | 0.2382 | 0.6646 | 0.5293 | 0.0126 | 0.0266 | 0.0466 | 0.0286 | 2.26 |
| F a | 0.1310 | 0.1025 | 0.3734 | 0.0101 | 0.0164 | 0.0225 | 0.0163 | 1.29 |
| F a | 0.0587 | 0.5617 | 0.2339 | 0.0110 | 0.0250 | 0.0341 | 0.0233 | 1.84 |
| F a | 0.7057 | 0.5967 | 0.3823 | 0.0138 | 0.0239 | 0.0433 | 0.0270 | 2.13 |
| F a | 0.1404 | 0.8246 | 0.2937 | 0.0105 | 0.0184 | 0.0278 | 0.0189 | 1.49 |
| F a | 0.2870 | 0.4909 | 0.3598 | 0.0147 | 0.0197 | 0.0396 | 0.0247 | 1.95 |
| F a | 0.0495 | 0.2819 | 0.1518 | 0.0089 | 0.0162 | 0.0203 | 0.0151 | 1.19 |
| F a | 0.9903 | 0.7487 | 0.0048 | 0.0084 | 0.0178 | 0.0231 | 0.0164 | 1.30 |
| F a | 0.7890 | 0.5422 | 0.1504 | 0.0094 | 0.0214 | 0.0235 | 0.0181 | 1.43 |
| F a | 0.2444 | 0.4967 | 0.0066 | 0.0084 | 0.0187 | 0.0295 | 0.0189 | 1.49 |
| F a | 0.9631 | 0.4782 | 0.9335 | 0.0105 | 0.0265 | 0.0285 | 0.0218 | 1.72 |
| F a | 0.0312 | 0.0126 | 0.0742 | 0.0088 | 0.0157 | 0.0190 | 0.0145 | 1.14 |
| F a | 0.5755 | 0.8079 | 0.1366 | 0.0082 | 0.0268 | 0.0340 | 0.0230 | 1.81 |
| F a | 0.4941 | 0.2407 | 0.0015 | 0.0073 | 0.0165 | 0.0221 | 0.0153 | 1.21 |
| F a | 0.3058 | 0.0393 | 0.1500 | 0.0076 | 0.0166 | 0.0190 | 0.0144 | 1.13 |
| F a | 0.7476 | 0.0081 | 0.9973 | 0.0074 | 0.0178 | 0.0204 | 0.0152 | 1.20 |
| F a | 0.4640 | 0.9776 | 0.9257 | 0.0089 | 0.0159 | 0.0204 | 0.0151 | 1.19 |
| F a | 0.5293 | 0.5068 | 0.0727 | 0.0130 | 0.0258 | 0.0384 | 0.0257 | 2.03 |
| F a | 0.4511 | 0.6948 | 0.8539 | 0.0083 | 0.0191 | 0.0258 | 0.0177 | 1.40 |
| F a | 0.3575 | 0.1510 | 0.7033 | 0.0111 | 0.0171 | 0.0397 | 0.0226 | 1.79 |
| F a | 0.1870 | 0.9355 | 0.8562 | 0.0077 | 0.0181 | 0.0220 | 0.0159 | 1.26 |
| F a | 0.6330 | 0.9264 | 0.7089 | 0.0088 | 0.0183 | 0.0212 | 0.0161 | 1.27 |
| F a | 0.3565 | 0.8632 | 0.6343 | 0.0100 | 0.0187 | 0.0225 | 0.0171 | 1.35 |
| F a | 0.4074 | 0.4283 | 0.7787 | 0.0129 | 0.0187 | 0.0232 | 0.0183 | 1.44 |
| Mg a | 0.9671 | 0.9675 | 0.9266 | 0.0072 | 0.0086 | 0.0096 | 0.0085 | 0.67 |
| Mg a | 0.6498 | 0.1068 | 0.3669 | 0.0088 | 0.0091 | 0.0102 | 0.0094 | 0.74 |
| Mg a | 0.0844 | 0.0567 | 0.2260 | 0.0077 | 0.0084 | 0.0098 | 0.0086 | 0.68 |
| Mg a | 0.5265 | 0.0231 | 0.0731 | 0.0069 | 0.0077 | 0.0089 | 0.0078 | 0.62 |
| K a | 0.6527 | 0.1755 | 0.7788 | 0.0131 | 0.0166 | 0.0229 | 0.0175 | 1.38 |
| K a | 0.1155 | 0.0715 | 0.6194 | 0.0185 | 0.0189 | 0.0301 | 0.0225 | 1.78 |
| K a | 0.3768 | 0.8967 | 0.3937 | 0.0167 | 0.0177 | 0.0206 | 0.0183 | 1.45 |
| K a | 0.8317 | 0.8180 | 0.2200 | 0.0140 | 0.0155 | 0.0182 | 0.0159 | 1.25 |
| K a | 0.8982 | 0.3349 | 0.3861 | 0.0160 | 0.0167 | 0.0255 | 0.0194 | 1.53 |
| K a | 0.3197 | 0.3004 | 0.2202 | 0.0130 | 0.0168 | 0.0210 | 0.0169 | 1.34 |
| K a | 0.7820 | 0.2692 | 0.0695 | 0.0147 | 0.0150 | 0.0169 | 0.0155 | 1.23 |
| K a | 0.2205 | 0.2210 | 0.9275 | 0.0153 | 0.0171 | 0.0204 | 0.0176 | 1.39 |
| K a | 0.2756 | 0.7637 | 0.0709 | 0.0147 | 0.0173 | 0.0250 | 0.0190 | 1.50 |
| K a | 0.7186 | 0.7225 | 0.9222 | 0.0149 | 0.0169 | 0.0204 | 0.0174 | 1.37 |
| K a | 0.1739 | 0.6741 | 0.7801 | 0.0154 | 0.0175 | 0.0213 | 0.0181 | 1.43 |
| K a | 0.5649 | 0.6156 | 0.6093 | 0.0198 | 0.0210 | 0.0364 | 0.0257 | 2.03 |
| Zn a | 0.0199 | 0.5169 | 0.0814 | 0.0079 | 0.0084 | 0.0092 | 0.0085 | 0.67 |
| Zn a | 0.4092 | 0.9208 | 0.7755 | 0.0077 | 0.0087 | 0.0098 | 0.0087 | 0.69 |
| Zn a | 0.4707 | 0.4674 | 0.9239 | 0.0074 | 0.0090 | 0.0111 | 0.0092 | 0.72 |
| Sn a | 0.9304 | 0.4276 | 0.7383 | 0.0084 | 0.0105 | 0.0144 | 0.0111 | 0.88 |
| Sn a | 0.8296 | 0.8964 | 0.5799 | 0.0090 | 0.0111 | 0.0148 | 0.0117 | 0.92 |
| Sn a | 0.0871 | 0.6250 | 0.4249 | 0.0107 | 0.0120 | 0.0153 | 0.0127 | 1.00 |
| Sn a | 0.3974 | 0.3292 | 0.5475 | 0.0113 | 0.0117 | 0.0221 | 0.0150 | 1.18 |
| Sn a | 0.5667 | 0.5716 | 0.2560 | 0.0084 | 0.0099 | 0.0204 | 0.0129 | 1.02 |

| T (K) | Mean U of F | Mean U of Mg | Mean U of K | Mean U of Zn | Mean U of Sn |
| --- | --- | --- | --- | --- | --- |
| 0 | 0.0050 | 0.0026 | 0.0038 | 0.0018 | 0.0017 |
| 100 | 0.0082 | 0.0039 | 0.0071 | 0.0034 | 0.0045 |
| 200 | 0.0139 | 0.0061 | 0.0127 | 0.0060 | 0.0085 |
| 300 | 0.0200 | 0.0086 | 0.0187 | 0.0088 | 0.0127 |
| 400 | 0.0263 | 0.0111 | 0.0247 | 0.0116 | 0.0168 |
| 600 | 0.0390 | 0.0164 | 0.0368 | 0.0173 | 0.0252 |
| 900 | 0.0582 | 0.0243 | 0.0551 | 0.0258 | 0.0377 |

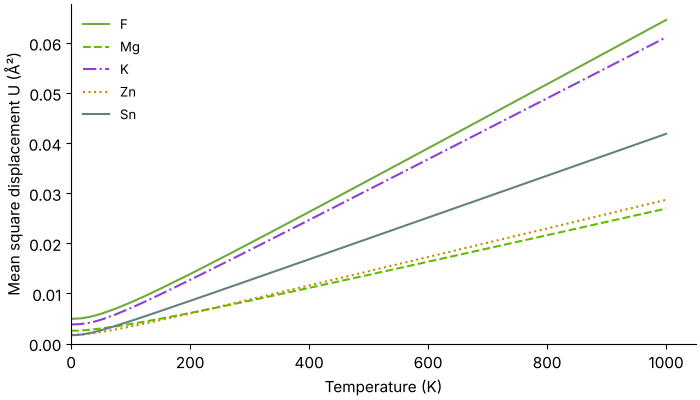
The harmonic mean square displacement along one direction in S73, averaged over directions and over each element's atoms. What remains at 0 K is zero-point motion.

#### The strongest X-ray line, worked through

For 2 2 −1, d = 3.0723 Å, so 2θ = 29.04° and sin θ/λ = 0.1627 per Å. Each element's sum is over its atoms in the calculated cell of 60, and holds their phases and thermal factors.

| Element | f (electrons) | Sum, real part | Imaginary part |
| --- | --- | --- | --- |
| F | 7.35 | −6.825 | 1.145 |
| Mg | 9.28 | 3.409 | 0.934 |
| K | 14.86 | 8.519 | −1.496 |
| Zn | 25.64 | 2.657 | −0.989 |
| Sn | 42.53 | 4.405 | −1.259 |

Adding f times each sum gives |F| = 373.1 electrons. The line's strength is |F|² times the number of equivalent reflections, 2, times the Lorentz and polarisation factor (1 + cos²2θ)/(sin²θ·cos θ) = 29.0. Neutrons have the same form without the factor 1 + cos²2θ.

#### Lines

From 2θ = 3.1° to 70°, 367 distinct reflections reach 1% of the strongest for X-rays or for neutrons. These are the 150 strongest. Reflections that overlap are listed apart.

| h k l | d (Å) | 2θ (°) | Equivalents | X-ray F (electrons) | X-ray strength (strongest = 100) | Neutron F (fm) | Neutron strength (strongest = 100) |
| --- | --- | --- | --- | --- | --- | --- | --- |
| 0 0 1 | 10.9434 | 8.07 | 2 | 26.0 | 6.7 | 22.0 | 19.4 |
| 0 1 0 | 8.9034 | 9.93 | 2 | 69.3 | 31.5 | 15.2 | 6.2 |
| 0 1 1 | 7.6791 | 11.51 | 2 | 33.9 | 5.6 | 11.1 | 2.4 |
| 1 1 0 | 6.9252 | 12.77 | 2 | 49.5 | 9.6 | 8.9 | 1.3 |
| 1 1 1 | 6.7258 | 13.15 | 2 | 109.9 | 44.7 | 18.0 | 4.9 |
| 0 1 −1 | 6.3280 | 13.98 | 2 | 54.8 | 9.8 | 5.4 | 0.4 |
| 1 1 −1 | 5.2489 | 16.88 | 2 | 52.9 | 6.2 | 10.6 | 1.0 |
| 1 −1 1 | 5.0262 | 17.63 | 2 | 41.3 | 3.5 | 7.1 | 0.4 |
| 1 1 2 | 4.9961 | 17.74 | 2 | 198.9 | 79.6 | 64.8 | 35.5 |
| 1 0 2 | 4.9880 | 17.77 | 2 | 78.9 | 12.5 | 10.9 | 1.0 |
| 0 2 0 | 4.4517 | 19.93 | 2 | 94.6 | 14.2 | 43.6 | 12.8 |
| 0 2 1 | 4.4369 | 20.00 | 2 | 72.8 | 8.3 | 6.2 | 0.3 |
| 2 0 0 | 4.3907 | 20.21 | 2 | 81.1 | 10.1 | 11.3 | 0.8 |
| 2 1 1 | 4.3360 | 20.47 | 2 | 59.2 | 5.3 | 1.2 | 0.0 |
| 2 0 1 | 4.3015 | 20.63 | 2 | 80.9 | 9.7 | 2.1 | 0.0 |
| −1 1 2 | 4.0201 | 22.09 | 2 | 81.5 | 8.5 | 15.6 | 1.3 |
| 1 2 2 | 3.9175 | 22.68 | 2 | 127.2 | 19.6 | 10.8 | 0.6 |
| 1 −1 2 | 3.9057 | 22.75 | 2 | 68.6 | 5.7 | 10.6 | 0.6 |
| 2 0 −1 | 3.8809 | 22.90 | 2 | 164.3 | 32.0 | 94.8 | 46.2 |
| 0 2 −1 | 3.8684 | 22.97 | 2 | 151.6 | 27.1 | 66.5 | 22.6 |
| 1 1 −2 | 3.8224 | 23.25 | 2 | 105.9 | 12.9 | 6.7 | 0.2 |
| 2 1 −1 | 3.6872 | 24.12 | 2 | 109.5 | 12.8 | 10.7 | 0.5 |
| 2 −1 0 | 3.6773 | 24.18 | 2 | 169.0 | 30.2 | 9.7 | 0.4 |
| 1 1 3 | 3.6584 | 24.31 | 2 | 34.2 | 1.2 | 38.2 | 6.7 |
| −1 2 1 | 3.6199 | 24.57 | 2 | 109.6 | 12.3 | 14.2 | 0.9 |
| 2 2 1 | 3.5906 | 24.78 | 2 | 69.6 | 4.9 | 19.3 | 1.6 |
| 1 0 3 | 3.5611 | 24.98 | 2 | 68.3 | 4.6 | 17.2 | 1.3 |
| 2 −1 1 | 3.5326 | 25.19 | 2 | 65.7 | 4.2 | 8.8 | 0.3 |
| 2 2 0 | 3.4626 | 25.71 | 2 | 134.6 | 16.9 | 20.7 | 1.8 |
| −2 1 1 | 3.4408 | 25.87 | 2 | 69.4 | 4.4 | 8.7 | 0.3 |
| 2 2 2 | 3.3629 | 26.48 | 2 | 94.7 | 7.8 | 20.0 | 1.6 |
| 1 2 3 | 3.2307 | 27.59 | 2 | 89.6 | 6.4 | 15.0 | 0.8 |
| −1 2 2 | 3.2201 | 27.68 | 2 | 157.5 | 19.7 | 12.6 | 0.6 |
| 1 0 −3 | 3.2045 | 27.82 | 2 | 151.2 | 18.0 | 4.7 | 0.1 |
| 2 0 −2 | 3.2006 | 27.85 | 2 | 86.8 | 5.9 | 11.7 | 0.5 |
| 2 1 3 | 3.1682 | 28.14 | 2 | 69.8 | 3.7 | 26.0 | 2.4 |
| 0 2 −2 | 3.1640 | 28.18 | 2 | 112.5 | 9.7 | 21.5 | 1.6 |
| −1 1 3 | 3.1203 | 28.58 | 2 | 366.0 | 99.5 | 48.8 | 8.0 |
| 1 3 1 | 3.0780 | 28.99 | 2 | 95.8 | 6.6 | 26.0 | 2.2 |
| 2 2 −1 | 3.0723 | 29.04 | 2 | 373.1 | 100.0 | 54.0 | 9.5 |
| 1 −1 3 | 3.0397 | 29.36 | 2 | 361.4 | 91.7 | 26.6 | 2.3 |
| 3 1 1 | 3.0122 | 29.63 | 2 | 107.9 | 8.0 | 29.8 | 2.8 |
| 1 3 0 | 2.9840 | 29.92 | 2 | 103.0 | 7.1 | 8.7 | 0.2 |
| 0 3 0 | 2.9678 | 30.09 | 2 | 89.8 | 5.4 | 9.1 | 0.3 |
| 3 1 0 | 2.9472 | 30.30 | 2 | 101.9 | 6.8 | 15.1 | 0.7 |
| 1 3 2 | 2.9426 | 30.35 | 2 | 302.5 | 59.8 | 10.8 | 0.3 |
| 2 2 3 | 2.9363 | 30.42 | 2 | 125.6 | 10.3 | 20.2 | 1.2 |
| 1 1 −3 | 2.9199 | 30.59 | 2 | 121.4 | 9.5 | 5.1 | 0.1 |
| 2 −2 0 | 2.8717 | 31.12 | 2 | 384.4 | 91.5 | 62.2 | 11.1 |
| 3 1 2 | 2.8631 | 31.21 | 2 | 345.1 | 73.3 | 34.7 | 3.4 |
| 0 1 4 | 2.7715 | 32.27 | 2 | 84.6 | 4.1 | 5.8 | 0.1 |
| 3 0 2 | 2.7568 | 32.45 | 2 | 95.4 | 5.2 | 6.9 | 0.1 |
| 0 3 −1 | 2.7327 | 32.74 | 2 | 149.1 | 12.3 | 18.6 | 0.9 |
| 3 0 −1 | 2.7285 | 32.80 | 2 | 79.2 | 3.5 | 22.7 | 1.3 |
| 3 2 2 | 2.6956 | 33.21 | 2 | 101.2 | 5.5 | 17.0 | 0.7 |
| 2 2 −2 | 2.6245 | 34.14 | 2 | 83.1 | 3.5 | 16.4 | 0.6 |
| 3 1 3 | 2.5779 | 34.77 | 2 | 110.2 | 5.9 | 27.7 | 1.8 |
| 2 0 4 | 2.4940 | 35.98 | 2 | 88.9 | 3.6 | 5.5 | 0.1 |
| 1 −2 3 | 2.4782 | 36.22 | 2 | 98.3 | 4.3 | 15.3 | 0.5 |
| 2 3 −1 | 2.4726 | 36.30 | 2 | 107.4 | 5.1 | 17.9 | 0.7 |
| 3 −1 2 | 2.4514 | 36.63 | 2 | 80.6 | 2.8 | 122.2 | 31.6 |
| 3 0 −2 | 2.4351 | 36.88 | 2 | 139.7 | 8.4 | 27.2 | 1.5 |
| 3 3 1 | 2.3923 | 37.57 | 2 | 61.2 | 1.5 | 135.0 | 36.9 |
| 3 3 2 | 2.3670 | 37.98 | 2 | 82.8 | 2.8 | 51.5 | 5.3 |
| 1 1 −4 | 2.3387 | 38.46 | 2 | 182.8 | 13.0 | 161.3 | 50.4 |
| 1 4 1 | 2.3242 | 38.71 | 2 | 107.1 | 4.4 | 8.7 | 0.1 |
| 3 3 0 | 2.3084 | 38.99 | 2 | 97.0 | 3.6 | 24.2 | 1.1 |
| −1 3 3 | 2.2999 | 39.14 | 2 | 206.4 | 16.0 | 165.8 | 51.7 |
| 1 −3 2 | 2.2824 | 39.45 | 2 | 103.1 | 3.9 | 31.1 | 1.8 |
| 2 3 4 | 2.2483 | 40.07 | 2 | 148.5 | 7.9 | 31.3 | 1.8 |
| 0 1 5 | 2.2286 | 40.44 | 2 | 144.6 | 7.3 | 18.5 | 0.6 |
| 3 −1 3 | 2.2200 | 40.61 | 2 | 105.9 | 3.9 | 90.8 | 14.5 |
| 2 −3 1 | 2.1927 | 41.13 | 2 | 101.3 | 3.5 | 7.2 | 0.1 |
| 2 1 5 | 2.1674 | 41.64 | 2 | 108.4 | 3.8 | 9.9 | 0.2 |
| 0 2 5 | 2.1362 | 42.27 | 2 | 157.1 | 7.8 | 26.2 | 1.1 |
| 3 0 −3 | 2.1337 | 42.33 | 2 | 164.5 | 8.5 | 48.3 | 3.8 |
| 2 2 5 | 2.1262 | 42.48 | 2 | 507.2 | 80.5 | 248.2 | 100.0 |
| 4 1 −1 | 2.1041 | 42.95 | 2 | 152.9 | 7.1 | 33.7 | 1.8 |
| 0 4 −1 | 2.1025 | 42.98 | 2 | 513.7 | 80.4 | 246.0 | 96.2 |
| 4 0 −1 | 2.0934 | 43.18 | 2 | 403.7 | 49.1 | 165.3 | 43.1 |
| 0 4 3 | 2.0901 | 43.25 | 2 | 135.5 | 5.5 | 49.1 | 3.8 |
| 2 0 5 | 2.0863 | 43.34 | 2 | 160.2 | 7.7 | 30.2 | 1.4 |
| 1 2 −4 | 2.0762 | 43.56 | 2 | 123.5 | 4.5 | 33.2 | 1.7 |
| 1 3 −3 | 2.0726 | 43.64 | 2 | 135.7 | 5.4 | 39.6 | 2.4 |
| −3 1 3 | 2.0653 | 43.80 | 2 | 145.1 | 6.1 | 42.7 | 2.8 |
| 4 −1 0 | 2.0454 | 44.25 | 2 | 159.8 | 7.3 | 59.6 | 5.4 |
| 4 −1 1 | 2.0454 | 44.25 | 2 | 133.1 | 5.1 | 33.8 | 1.7 |
| −1 4 2 | 2.0359 | 44.46 | 2 | 154.8 | 6.8 | 27.7 | 1.2 |
| 1 −3 3 | 2.0300 | 44.60 | 2 | 139.0 | 5.4 | 63.7 | 6.0 |
| 3 4 1 | 2.0210 | 44.81 | 2 | 142.6 | 5.6 | 43.6 | 2.8 |
| 4 2 −1 | 2.0048 | 45.19 | 2 | 101.1 | 2.8 | 48.9 | 3.5 |
| 2 4 4 | 1.9587 | 46.32 | 2 | 140.5 | 5.1 | 35.1 | 1.7 |
| 0 3 5 | 1.9530 | 46.46 | 2 | 123.5 | 3.9 | 18.7 | 0.5 |
| 1 1 −5 | 1.9423 | 46.73 | 2 | 120.3 | 3.6 | 46.4 | 3.0 |
| 4 0 −2 | 1.9404 | 46.78 | 2 | 250.6 | 15.8 | 177.3 | 43.1 |
| 3 −2 3 | 1.9354 | 46.91 | 2 | 170.5 | 7.3 | 36.2 | 1.8 |
| 4 1 −2 | 1.9342 | 46.94 | 2 | 78.3 | 1.5 | 52.4 | 3.7 |
| 0 4 −2 | 1.9342 | 46.94 | 2 | 155.6 | 6.0 | 99.0 | 13.4 |
| 4 2 4 | 1.9166 | 47.40 | 2 | 199.7 | 9.7 | 93.3 | 11.7 |
| −3 2 3 | 1.9088 | 47.60 | 2 | 196.9 | 9.4 | 52.5 | 3.7 |
| 1 5 1 | 1.8572 | 49.01 | 2 | 141.7 | 4.5 | 49.4 | 3.1 |
| 2 −4 0 | 1.8520 | 49.16 | 2 | 86.8 | 1.7 | 74.6 | 7.0 |
| 2 4 −2 | 1.8453 | 49.35 | 2 | 187.5 | 7.8 | 100.7 | 12.7 |
| 4 2 −2 | 1.8436 | 49.39 | 2 | 133.8 | 4.0 | 70.1 | 6.2 |
| 2 2 6 | 1.8292 | 49.81 | 2 | 97.5 | 2.1 | 96.3 | 11.5 |
| 0 0 6 | 1.8239 | 49.96 | 2 | 253.1 | 13.9 | 44.1 | 2.4 |
| 3 1 −4 | 1.8202 | 50.07 | 2 | 252.0 | 13.7 | 60.4 | 4.5 |
| 0 2 6 | 1.8167 | 50.17 | 2 | 30.5 | 0.2 | 69.3 | 5.9 |
| −2 3 4 | 1.8136 | 50.27 | 2 | 133.2 | 3.8 | 30.8 | 1.2 |
| 1 3 −4 | 1.8067 | 50.47 | 2 | 279.6 | 16.6 | 58.0 | 4.1 |
| −4 2 1 | 1.8005 | 50.66 | 2 | 79.2 | 1.3 | 67.4 | 5.5 |
| 4 4 2 | 1.7953 | 50.82 | 2 | 160.2 | 5.4 | 43.0 | 2.2 |
| 2 4 5 | 1.7857 | 51.11 | 2 | 40.2 | 0.3 | 61.0 | 4.4 |
| 2 0 6 | 1.7805 | 51.27 | 2 | 24.3 | 0.1 | 66.6 | 5.2 |
| 4 4 3 | 1.7578 | 51.98 | 2 | 142.7 | 4.0 | 23.1 | 0.6 |
| 5 0 2 | 1.7495 | 52.25 | 2 | 153.0 | 4.6 | 42.6 | 2.1 |
| 0 4 5 | 1.7396 | 52.57 | 2 | 226.1 | 9.9 | 45.5 | 2.3 |
| 0 1 −6 | 1.7219 | 53.15 | 2 | 137.9 | 3.6 | 24.2 | 0.6 |
| −3 3 3 | 1.7157 | 53.35 | 2 | 225.5 | 9.5 | 53.5 | 3.2 |
| 3 5 1 | 1.7146 | 53.39 | 2 | 212.6 | 8.4 | 41.2 | 1.9 |
| 3 2 −4 | 1.7112 | 53.51 | 2 | 178.1 | 5.9 | 46.2 | 2.3 |
| 5 3 1 | 1.6960 | 54.02 | 2 | 219.9 | 8.8 | 50.7 | 2.8 |
| −1 5 2 | 1.6867 | 54.35 | 2 | 223.2 | 8.9 | 39.3 | 1.7 |
| 4 4 4 | 1.6814 | 54.53 | 2 | 219.2 | 8.5 | 55.6 | 3.3 |
| 4 0 5 | 1.6796 | 54.60 | 2 | 273.8 | 13.3 | 62.7 | 4.2 |
| 3 −3 3 | 1.6754 | 54.74 | 2 | 254.2 | 11.4 | 32.7 | 1.1 |
| 3 5 0 | 1.6641 | 55.15 | 2 | 151.1 | 4.0 | 29.0 | 0.9 |
| 0 5 4 | 1.6466 | 55.79 | 2 | 156.9 | 4.1 | 24.1 | 0.6 |
| 5 −1 2 | 1.6418 | 55.96 | 2 | 262.5 | 11.5 | 65.1 | 4.3 |
| −2 3 5 | 1.6367 | 56.15 | 2 | 203.9 | 6.9 | 52.0 | 2.8 |
| −2 1 6 | 1.6063 | 57.31 | 2 | 155.6 | 3.8 | 41.3 | 1.7 |
| 2 0 −6 | 1.6022 | 57.47 | 2 | 159.3 | 4.0 | 46.0 | 2.1 |
| −3 4 2 | 1.5907 | 57.93 | 2 | 184.0 | 5.2 | 47.8 | 2.2 |
| −2 2 6 | 1.5602 | 59.17 | 2 | 224.1 | 7.4 | 92.7 | 8.1 |
| 4 4 −2 | 1.5361 | 60.19 | 2 | 235.2 | 7.9 | 95.8 | 8.4 |
| 2 −2 6 | 1.5199 | 60.90 | 2 | 356.7 | 17.6 | 184.1 | 30.4 |
| 6 2 3 | 1.4808 | 62.69 | 2 | 202.5 | 5.3 | 125.3 | 13.5 |
| 2 6 4 | 1.4713 | 63.14 | 2 | 317.4 | 12.9 | 212.6 | 38.4 |
| 4 −4 0 | 1.4359 | 64.89 | 2 | 295.0 | 10.5 | 179.7 | 26.4 |
| 6 2 4 | 1.4316 | 65.11 | 2 | 284.4 | 9.7 | 174.1 | 24.7 |
| −4 4 1 | 1.4290 | 65.24 | 2 | 145.8 | 2.5 | 126.6 | 13.0 |
| 4 4 −3 | 1.4229 | 65.55 | 2 | 259.2 | 7.9 | 204.4 | 33.7 |
| 4 6 3 | 1.3948 | 67.05 | 2 | 165.6 | 3.1 | 97.8 | 7.5 |
| 0 2 −7 | 1.3925 | 67.17 | 2 | 64.4 | 0.5 | 72.1 | 4.1 |
| −2 2 7 | 1.3900 | 67.31 | 2 | 202.3 | 4.6 | 193.8 | 29.2 |
| 6 4 3 | 1.3780 | 67.97 | 2 | 141.1 | 2.2 | 68.4 | 3.6 |
| 0 6 −2 | 1.3664 | 68.63 | 2 | 126.1 | 1.7 | 68.3 | 3.5 |
| 0 6 5 | 1.3575 | 69.15 | 2 | 61.8 | 0.4 | 77.9 | 4.5 |
| 2 −2 7 | 1.3567 | 69.19 | 2 | 122.6 | 1.6 | 138.1 | 14.3 |
| 1 −5 4 | 1.3442 | 69.92 | 2 | 187.0 | 3.6 | 18.3 | 0.2 |

### Limits

As a test, six supercells were drawn from the harmonic phonons' own distribution of displacements, with zero-point motion. This is the rms force that the harmonic constants miss in them, as a share of the whole, at the first of 100, 300 and 600 K where it passes 40%. A large share need not shift an element's mean frequency much.

| T (K) | All atoms of S73 | F | Mg | K | Zn | Sn |
| --- | --- | --- | --- | --- | --- | --- |
| 300 | 36% | 36% | 28% | 45% | 34% | 34% |
| 600 | 61% | 60% | 41% | 77% | 52% | 44% |

Texture, absorption, anomalous scattering and diffuse scattering are left out. In S73 61% of the rms force at 600 K isn't harmonic, so its values at that temperature and above are rough. For K in S73 45% of the rms force isn't harmonic at 300 K, so that element's motion is rough from there. No separate long-range electric term is added to the phonons, so the splitting of longitudinal from transverse optical modes is missing at Γ and rough near it.

## Local structure and the atoms' vibrations of polymorph S73

The phonons here are calculated in the learned interatomic potential that was used for the structure search.

Total scattering and X-ray absorption fine structure see distances between atoms, blurred by vibration. Neighbours tend to move together, so the blur is less than their separate motions would give. For two atoms joined by the unit vector d, the mean square relative displacement is σ² = d·U₁·d + d·U₂·d − 2⟨(d·u₁)(d·u₂)⟩, where U is an atom's own mean square displacement and the last term is summed over all the phonons with their phases.

### Polymorph S73

The phonons are the learned potential's, from a supercell of 420 atoms and a mesh of 8×6×6 wave vectors. Distances are those of its static structure, with no thermal expansion.

#### Near contacts

Each row is a set of contacts that symmetry makes equal, in the first shell of its two elements. Two elements are listed if their shortest distance is within 1.25 times the larger of their nearest-neighbour distances. A shell ends at the widest gap in their distances that begins within 1.35 times the shortest. σ² is in Å². The last column is the share of the two atoms' separate motion at 300 K that their moving together removes.

| Pair | Length (Å) | In the primitive cell | σ² at 20 K | σ² at 100 K | σ² at 200 K | σ² at 300 K | σ² at 450 K | σ² at 600 K | Correlation |
| --- | --- | --- | --- | --- | --- | --- | --- | --- | --- |
| Mg–F | 1.927 | 1 | 0.0035 | 0.0035 | 0.0039 | 0.0046 | 0.0060 | 0.0075 | 70% |
| Mg–F | 1.940 | 1 | 0.0036 | 0.0037 | 0.0041 | 0.0049 | 0.0064 | 0.0081 | 72% |
| Mg–F | 1.944 | 1 | 0.0037 | 0.0037 | 0.0042 | 0.0050 | 0.0065 | 0.0082 | 74% |
| Mg–F | 1.953 | 1 | 0.0035 | 0.0037 | 0.0042 | 0.0050 | 0.0066 | 0.0083 | 73% |
| Mg–F | 1.957 | 1 | 0.0036 | 0.0038 | 0.0043 | 0.0052 | 0.0068 | 0.0087 | 71% |
| Mg–F | 1.960 | 1 | 0.0036 | 0.0037 | 0.0042 | 0.0051 | 0.0067 | 0.0084 | 65% |
| Mg–F | 1.968 | 1 | 0.0036 | 0.0038 | 0.0044 | 0.0053 | 0.0070 | 0.0089 | 67% |
| Mg–F | 1.980 | 1 | 0.0043 | 0.0044 | 0.0051 | 0.0063 | 0.0085 | 0.0109 | 71% |
| Mg–F | 1.980 | 1 | 0.0038 | 0.0039 | 0.0045 | 0.0055 | 0.0073 | 0.0093 | 63% |
| Mg–F | 1.984 | 1 | 0.0041 | 0.0043 | 0.0050 | 0.0062 | 0.0083 | 0.0107 | 72% |
| Mg–F | 1.985 | 1 | 0.0038 | 0.0040 | 0.0046 | 0.0056 | 0.0074 | 0.0094 | 62% |
| Mg–F | 1.991 | 1 | 0.0040 | 0.0042 | 0.0049 | 0.0060 | 0.0081 | 0.0103 | 65% |
| Mg–F | 2.006 | 1 | 0.0040 | 0.0042 | 0.0050 | 0.0062 | 0.0083 | 0.0106 | 60% |
| Mg–F | 2.008 | 1 | 0.0041 | 0.0043 | 0.0051 | 0.0063 | 0.0085 | 0.0108 | 59% |
| Mg–F | 2.013 | 1 | 0.0041 | 0.0044 | 0.0053 | 0.0066 | 0.0090 | 0.0115 | 62% |
| Mg–F | 2.013 | 1 | 0.0041 | 0.0043 | 0.0051 | 0.0064 | 0.0086 | 0.0109 | 59% |
| Mg–F | 2.014 | 1 | 0.0043 | 0.0045 | 0.0054 | 0.0067 | 0.0091 | 0.0116 | 69% |
| Mg–F | 2.016 | 1 | 0.0045 | 0.0047 | 0.0057 | 0.0073 | 0.0099 | 0.0128 | 62% |
| Mg–F | 2.017 | 1 | 0.0044 | 0.0046 | 0.0055 | 0.0069 | 0.0094 | 0.0121 | 66% |
| Mg–F | 2.017 | 1 | 0.0043 | 0.0045 | 0.0054 | 0.0068 | 0.0093 | 0.0119 | 61% |
| Mg–F | 2.021 | 1 | 0.0042 | 0.0045 | 0.0054 | 0.0068 | 0.0092 | 0.0118 | 63% |
| Mg–F | 2.022 | 1 | 0.0042 | 0.0044 | 0.0053 | 0.0066 | 0.0090 | 0.0115 | 62% |
| Mg–F | 2.028 | 1 | 0.0046 | 0.0049 | 0.0060 | 0.0076 | 0.0104 | 0.0134 | 59% |
| Mg–F | 2.107 | 1 | 0.0056 | 0.0062 | 0.0084 | 0.0112 | 0.0157 | 0.0205 | 47% |
| K–F | 2.509 | 1 | 0.0053 | 0.0060 | 0.0082 | 0.0112 | 0.0159 | 0.0208 | 78% |
| K–F | 2.532 | 1 | 0.0059 | 0.0068 | 0.0098 | 0.0135 | 0.0194 | 0.0255 | 83% |
| K–F | 2.560 | 1 | 0.0055 | 0.0066 | 0.0096 | 0.0131 | 0.0189 | 0.0248 | 59% |
| K–F | 2.575 | 1 | 0.0062 | 0.0074 | 0.0110 | 0.0153 | 0.0220 | 0.0290 | 69% |
| K–F | 2.589 | 1 | 0.0062 | 0.0074 | 0.0109 | 0.0151 | 0.0218 | 0.0286 | 58% |
| K–F | 2.627 | 1 | 0.0065 | 0.0077 | 0.0114 | 0.0158 | 0.0228 | 0.0300 | 52% |
| K–F | 2.638 | 1 | 0.0064 | 0.0076 | 0.0114 | 0.0158 | 0.0229 | 0.0301 | 52% |
| K–F | 2.647 | 1 | 0.0076 | 0.0096 | 0.0150 | 0.0212 | 0.0309 | 0.0409 | 59% |
| K–F | 2.649 | 1 | 0.0070 | 0.0089 | 0.0137 | 0.0194 | 0.0282 | 0.0372 | 52% |
| K–F | 2.651 | 1 | 0.0068 | 0.0083 | 0.0127 | 0.0178 | 0.0258 | 0.0341 | 52% |
| K–F | 2.651 | 1 | 0.0070 | 0.0090 | 0.0141 | 0.0199 | 0.0290 | 0.0383 | 57% |
| K–F | 2.655 | 1 | 0.0065 | 0.0087 | 0.0137 | 0.0194 | 0.0282 | 0.0373 | 37% |
| K–F | 2.661 | 1 | 0.0072 | 0.0089 | 0.0138 | 0.0194 | 0.0282 | 0.0372 | 53% |
| K–F | 2.665 | 1 | 0.0067 | 0.0083 | 0.0128 | 0.0179 | 0.0260 | 0.0343 | 50% |
| K–F | 2.670 | 1 | 0.0067 | 0.0086 | 0.0135 | 0.0191 | 0.0277 | 0.0366 | 44% |
| K–F | 2.675 | 1 | 0.0078 | 0.0101 | 0.0160 | 0.0228 | 0.0333 | 0.0440 | 46% |
| K–F | 2.681 | 1 | 0.0069 | 0.0086 | 0.0131 | 0.0184 | 0.0268 | 0.0353 | 45% |
| K–F | 2.688 | 1 | 0.0073 | 0.0090 | 0.0140 | 0.0197 | 0.0287 | 0.0379 | 45% |
| K–F | 2.692 | 1 | 0.0068 | 0.0083 | 0.0127 | 0.0178 | 0.0259 | 0.0341 | 47% |
| K–F | 2.703 | 1 | 0.0082 | 0.0107 | 0.0172 | 0.0246 | 0.0360 | 0.0475 | 43% |
| K–F | 2.709 | 1 | 0.0076 | 0.0098 | 0.0156 | 0.0221 | 0.0323 | 0.0427 | 43% |
| K–F | 2.716 | 1 | 0.0075 | 0.0096 | 0.0151 | 0.0214 | 0.0312 | 0.0412 | 40% |
| K–F | 2.717 | 1 | 0.0084 | 0.0110 | 0.0178 | 0.0255 | 0.0373 | 0.0493 | 41% |
| K–F | 2.717 | 1 | 0.0080 | 0.0102 | 0.0162 | 0.0231 | 0.0337 | 0.0446 | 35% |
| K–F | 2.725 | 1 | 0.0073 | 0.0103 | 0.0168 | 0.0240 | 0.0351 | 0.0464 | 26% |
| K–F | 2.728 | 1 | 0.0083 | 0.0111 | 0.0180 | 0.0257 | 0.0377 | 0.0499 | 55% |
| K–F | 2.731 | 1 | 0.0076 | 0.0099 | 0.0158 | 0.0225 | 0.0329 | 0.0435 | 33% |
| K–F | 2.732 | 1 | 0.0083 | 0.0109 | 0.0175 | 0.0250 | 0.0366 | 0.0484 | 34% |
| K–F | 2.734 | 1 | 0.0088 | 0.0125 | 0.0207 | 0.0299 | 0.0439 | 0.0581 | 42% |
| K–F | 2.735 | 1 | 0.0076 | 0.0101 | 0.0162 | 0.0230 | 0.0336 | 0.0444 | 37% |
| K–F | 2.737 | 1 | 0.0073 | 0.0092 | 0.0143 | 0.0203 | 0.0296 | 0.0390 | 34% |
| K–F | 2.742 | 1 | 0.0075 | 0.0096 | 0.0151 | 0.0214 | 0.0313 | 0.0413 | 36% |
| K–F | 2.750 | 1 | 0.0078 | 0.0102 | 0.0162 | 0.0231 | 0.0338 | 0.0447 | 38% |
| K–F | 2.753 | 1 | 0.0080 | 0.0104 | 0.0166 | 0.0237 | 0.0347 | 0.0458 | 39% |
| K–F | 2.754 | 1 | 0.0068 | 0.0095 | 0.0152 | 0.0217 | 0.0317 | 0.0418 | 35% |
| K–F | 2.761 | 1 | 0.0085 | 0.0115 | 0.0188 | 0.0270 | 0.0396 | 0.0524 | 32% |
| K–F | 2.761 | 1 | 0.0077 | 0.0101 | 0.0161 | 0.0229 | 0.0336 | 0.0443 | 33% |
| K–F | 2.765 | 1 | 0.0082 | 0.0108 | 0.0175 | 0.0250 | 0.0366 | 0.0484 | 34% |
| K–F | 2.765 | 1 | 0.0077 | 0.0100 | 0.0159 | 0.0226 | 0.0331 | 0.0437 | 33% |
| K–F | 2.773 | 1 | 0.0090 | 0.0128 | 0.0213 | 0.0307 | 0.0452 | 0.0599 | 26% |
| K–F | 2.774 | 1 | 0.0084 | 0.0113 | 0.0183 | 0.0262 | 0.0385 | 0.0509 | 32% |
| K–F | 2.775 | 1 | 0.0078 | 0.0104 | 0.0168 | 0.0239 | 0.0350 | 0.0462 | 32% |
| K–F | 2.779 | 1 | 0.0082 | 0.0111 | 0.0180 | 0.0257 | 0.0377 | 0.0498 | 27% |
| K–F | 2.781 | 1 | 0.0078 | 0.0101 | 0.0161 | 0.0229 | 0.0335 | 0.0442 | 31% |
| K–F | 2.782 | 1 | 0.0080 | 0.0105 | 0.0168 | 0.0240 | 0.0352 | 0.0465 | 35% |
| K–F | 2.788 | 1 | 0.0085 | 0.0115 | 0.0188 | 0.0270 | 0.0396 | 0.0524 | 30% |
| K–F | 2.791 | 1 | 0.0079 | 0.0106 | 0.0170 | 0.0243 | 0.0355 | 0.0470 | 23% |
| K–F | 2.792 | 1 | 0.0094 | 0.0135 | 0.0227 | 0.0328 | 0.0483 | 0.0640 | 27% |
| K–F | 2.793 | 1 | 0.0083 | 0.0116 | 0.0190 | 0.0273 | 0.0401 | 0.0530 | 27% |
| K–F | 2.796 | 1 | 0.0079 | 0.0107 | 0.0174 | 0.0248 | 0.0363 | 0.0480 | 31% |
| K–F | 2.799 | 1 | 0.0092 | 0.0130 | 0.0217 | 0.0313 | 0.0461 | 0.0611 | 32% |
| K–F | 2.800 | 1 | 0.0083 | 0.0111 | 0.0181 | 0.0259 | 0.0379 | 0.0502 | 28% |
| K–F | 2.803 | 1 | 0.0087 | 0.0119 | 0.0196 | 0.0281 | 0.0414 | 0.0547 | 25% |
| K–F | 2.805 | 1 | 0.0082 | 0.0110 | 0.0179 | 0.0256 | 0.0375 | 0.0496 | 21% |
| K–F | 2.812 | 1 | 0.0088 | 0.0123 | 0.0204 | 0.0294 | 0.0432 | 0.0572 | 31% |
| K–F | 2.813 | 1 | 0.0097 | 0.0139 | 0.0236 | 0.0341 | 0.0502 | 0.0666 | 21% |
| K–F | 2.814 | 1 | 0.0080 | 0.0108 | 0.0176 | 0.0251 | 0.0368 | 0.0486 | 30% |
| K–F | 2.816 | 1 | 0.0085 | 0.0120 | 0.0199 | 0.0286 | 0.0420 | 0.0556 | 23% |
| K–F | 2.821 | 1 | 0.0088 | 0.0128 | 0.0215 | 0.0310 | 0.0457 | 0.0605 | 20% |
| K–F | 2.824 | 1 | 0.0085 | 0.0119 | 0.0197 | 0.0284 | 0.0417 | 0.0552 | 23% |
| K–F | 2.825 | 1 | 0.0085 | 0.0116 | 0.0190 | 0.0272 | 0.0400 | 0.0529 | 24% |
| K–F | 2.830 | 1 | 0.0082 | 0.0112 | 0.0182 | 0.0261 | 0.0383 | 0.0506 | 24% |
| K–F | 2.830 | 1 | 0.0085 | 0.0115 | 0.0189 | 0.0270 | 0.0397 | 0.0525 | 25% |
| K–F | 2.837 | 1 | 0.0099 | 0.0147 | 0.0250 | 0.0363 | 0.0535 | 0.0710 | 20% |
| K–F | 2.837 | 1 | 0.0104 | 0.0162 | 0.0282 | 0.0410 | 0.0606 | 0.0804 | 19% |
| K–F | 2.839 | 1 | 0.0096 | 0.0154 | 0.0267 | 0.0389 | 0.0574 | 0.0762 | 13% |
| K–F | 2.842 | 1 | 0.0093 | 0.0135 | 0.0229 | 0.0330 | 0.0487 | 0.0645 | 22% |
| K–F | 2.845 | 1 | 0.0100 | 0.0148 | 0.0252 | 0.0365 | 0.0540 | 0.0715 | 14% |
| K–F | 2.846 | 1 | 0.0087 | 0.0119 | 0.0197 | 0.0283 | 0.0416 | 0.0551 | 22% |
| K–F | 2.850 | 1 | 0.0084 | 0.0119 | 0.0198 | 0.0284 | 0.0417 | 0.0553 | 20% |
| K–F | 2.856 | 1 | 0.0083 | 0.0114 | 0.0186 | 0.0266 | 0.0390 | 0.0517 | 17% |
| K–F | 2.858 | 1 | 0.0097 | 0.0145 | 0.0247 | 0.0358 | 0.0529 | 0.0701 | 14% |
| K–F | 2.861 | 1 | 0.0089 | 0.0125 | 0.0208 | 0.0300 | 0.0441 | 0.0584 | 19% |
| K–F | 2.867 | 1 | 0.0091 | 0.0131 | 0.0220 | 0.0317 | 0.0467 | 0.0619 | 18% |
| K–F | 2.867 | 1 | 0.0094 | 0.0139 | 0.0235 | 0.0340 | 0.0501 | 0.0664 | 14% |
| K–F | 2.876 | 1 | 0.0087 | 0.0124 | 0.0207 | 0.0298 | 0.0438 | 0.0580 | 13% |
| K–F | 2.876 | 1 | 0.0083 | 0.0112 | 0.0182 | 0.0260 | 0.0382 | 0.0505 | 18% |
| K–F | 2.880 | 1 | 0.0096 | 0.0140 | 0.0238 | 0.0345 | 0.0509 | 0.0674 | 19% |
| K–F | 2.884 | 1 | 0.0091 | 0.0134 | 0.0227 | 0.0328 | 0.0483 | 0.0640 | 11% |
| K–F | 2.885 | 1 | 0.0091 | 0.0130 | 0.0218 | 0.0314 | 0.0463 | 0.0613 | 18% |
| K–F | 2.888 | 1 | 0.0108 | 0.0175 | 0.0307 | 0.0447 | 0.0662 | 0.0879 | 18% |
| K–F | 2.890 | 1 | 0.0095 | 0.0143 | 0.0245 | 0.0355 | 0.0524 | 0.0694 | 15% |
| K–F | 2.891 | 1 | 0.0078 | 0.0117 | 0.0196 | 0.0282 | 0.0414 | 0.0548 | 16% |
| K–F | 2.893 | 1 | 0.0096 | 0.0142 | 0.0241 | 0.0348 | 0.0514 | 0.0681 | 17% |
| K–F | 2.894 | 1 | 0.0088 | 0.0126 | 0.0211 | 0.0304 | 0.0447 | 0.0592 | 16% |
| K–F | 2.894 | 1 | 0.0108 | 0.0181 | 0.0320 | 0.0467 | 0.0692 | 0.0918 | 17% |
| K–F | 2.896 | 1 | 0.0092 | 0.0133 | 0.0224 | 0.0324 | 0.0477 | 0.0633 | 16% |
| K–F | 2.899 | 1 | 0.0099 | 0.0152 | 0.0260 | 0.0378 | 0.0558 | 0.0740 | 18% |
| K–F | 2.900 | 1 | 0.0103 | 0.0161 | 0.0278 | 0.0404 | 0.0598 | 0.0793 | 7% |
| K–F | 2.904 | 1 | 0.0089 | 0.0129 | 0.0216 | 0.0311 | 0.0458 | 0.0607 | 11% |
| K–F | 2.908 | 1 | 0.0091 | 0.0133 | 0.0224 | 0.0323 | 0.0475 | 0.0630 | 19% |
| K–F | 2.928 | 1 | 0.0105 | 0.0163 | 0.0283 | 0.0412 | 0.0609 | 0.0808 | 8% |
| K–F | 2.937 | 1 | 0.0119 | 0.0203 | 0.0363 | 0.0531 | 0.0788 | 0.1046 | 3% |
| K–F | 2.942 | 1 | 0.0104 | 0.0167 | 0.0290 | 0.0423 | 0.0626 | 0.0830 | 12% |
| K–F | 2.943 | 1 | 0.0092 | 0.0139 | 0.0237 | 0.0342 | 0.0505 | 0.0669 | 4% |
| K–F | 2.947 | 1 | 0.0102 | 0.0162 | 0.0281 | 0.0409 | 0.0605 | 0.0803 | 3% |
| K–F | 2.952 | 1 | 0.0088 | 0.0127 | 0.0213 | 0.0306 | 0.0451 | 0.0597 | 10% |
| K–F | 2.959 | 1 | 0.0110 | 0.0178 | 0.0312 | 0.0455 | 0.0674 | 0.0895 | 15% |
| K–F | 2.960 | 1 | 0.0166 | 0.0377 | 0.0709 | 0.1051 | 0.1568 | 0.2087 | −9% |
| K–F | 2.963 | 1 | 0.0092 | 0.0136 | 0.0231 | 0.0333 | 0.0492 | 0.0651 | 10% |
| K–F | 2.967 | 1 | 0.0094 | 0.0137 | 0.0231 | 0.0334 | 0.0493 | 0.0653 | 10% |
| K–F | 2.971 | 1 | 0.0080 | 0.0123 | 0.0207 | 0.0298 | 0.0439 | 0.0582 | 8% |
| K–F | 2.972 | 1 | 0.0103 | 0.0164 | 0.0286 | 0.0416 | 0.0615 | 0.0817 | 1% |
| K–F | 2.973 | 1 | 0.0113 | 0.0188 | 0.0332 | 0.0485 | 0.0720 | 0.0955 | 2% |
| K–F | 2.976 | 1 | 0.0106 | 0.0166 | 0.0288 | 0.0420 | 0.0621 | 0.0824 | 8% |
| K–F | 3.006 | 1 | 0.0108 | 0.0180 | 0.0317 | 0.0463 | 0.0685 | 0.0910 | −3% |
| K–F | 3.007 | 1 | 0.0102 | 0.0159 | 0.0275 | 0.0399 | 0.0590 | 0.0783 | 4% |
| K–F | 3.008 | 1 | 0.0126 | 0.0227 | 0.0410 | 0.0602 | 0.0894 | 0.1188 | −5% |
| K–F | 3.010 | 1 | 0.0115 | 0.0203 | 0.0364 | 0.0533 | 0.0791 | 0.1050 | 9% |
| K–F | 3.016 | 1 | 0.0094 | 0.0139 | 0.0236 | 0.0341 | 0.0502 | 0.0666 | 7% |
| K–F | 3.038 | 1 | 0.0094 | 0.0145 | 0.0249 | 0.0362 | 0.0534 | 0.0708 | 1% |
| K–F | 3.040 | 1 | 0.0078 | 0.0115 | 0.0192 | 0.0275 | 0.0404 | 0.0535 | 8% |
| K–F | 3.043 | 1 | 0.0100 | 0.0156 | 0.0269 | 0.0391 | 0.0578 | 0.0767 | 4% |
| K–F | 3.059 | 1 | 0.0102 | 0.0160 | 0.0277 | 0.0403 | 0.0595 | 0.0790 | 7% |
| K–F | 3.092 | 1 | 0.0102 | 0.0160 | 0.0277 | 0.0402 | 0.0595 | 0.0789 | 6% |
| K–F | 3.093 | 1 | 0.0112 | 0.0191 | 0.0339 | 0.0496 | 0.0735 | 0.0976 | −2% |
| K–F | 3.094 | 1 | 0.0127 | 0.0226 | 0.0408 | 0.0599 | 0.0889 | 0.1182 | −4% |
| K–F | 3.108 | 1 | 0.0108 | 0.0192 | 0.0342 | 0.0500 | 0.0742 | 0.0985 | −8% |
| K–F | 3.152 | 1 | 0.0120 | 0.0283 | 0.0528 | 0.0779 | 0.1161 | 0.1543 | −19% |
| K–F | 3.205 | 1 | 0.0106 | 0.0185 | 0.0327 | 0.0478 | 0.0708 | 0.0941 | 6% |
| K–F | 3.274 | 1 | 0.0111 | 0.0194 | 0.0345 | 0.0505 | 0.0748 | 0.0994 | 2% |
| K–F | 3.293 | 1 | 0.0174 | 0.0415 | 0.0785 | 0.1165 | 0.1738 | 0.2314 | −21% |
| K–F | 3.307 | 1 | 0.0120 | 0.0216 | 0.0388 | 0.0569 | 0.0845 | 0.1123 | −6% |
| K–F | 3.322 | 1 | 0.0084 | 0.0137 | 0.0235 | 0.0340 | 0.0502 | 0.0666 | 1% |
| Zn–F | 1.953 | 1 | 0.0030 | 0.0031 | 0.0036 | 0.0045 | 0.0060 | 0.0077 | 77% |
| Zn–F | 1.953 | 1 | 0.0030 | 0.0031 | 0.0036 | 0.0045 | 0.0060 | 0.0076 | 81% |
| Zn–F | 1.955 | 1 | 0.0029 | 0.0030 | 0.0034 | 0.0042 | 0.0056 | 0.0071 | 78% |
| Zn–F | 1.961 | 1 | 0.0031 | 0.0033 | 0.0039 | 0.0049 | 0.0067 | 0.0086 | 75% |
| Zn–F | 1.965 | 1 | 0.0032 | 0.0033 | 0.0040 | 0.0050 | 0.0068 | 0.0088 | 79% |
| Zn–F | 2.017 | 1 | 0.0032 | 0.0034 | 0.0043 | 0.0055 | 0.0075 | 0.0096 | 66% |
| Zn–F | 2.025 | 1 | 0.0033 | 0.0036 | 0.0045 | 0.0058 | 0.0079 | 0.0102 | 65% |
| Zn–F | 2.027 | 1 | 0.0033 | 0.0035 | 0.0044 | 0.0057 | 0.0078 | 0.0100 | 68% |
| Zn–F | 2.030 | 1 | 0.0034 | 0.0037 | 0.0047 | 0.0061 | 0.0085 | 0.0109 | 65% |
| Zn–F | 2.043 | 1 | 0.0035 | 0.0038 | 0.0048 | 0.0062 | 0.0086 | 0.0112 | 60% |
| Zn–F | 2.051 | 1 | 0.0034 | 0.0037 | 0.0048 | 0.0062 | 0.0087 | 0.0112 | 58% |
| Zn–F | 2.054 | 1 | 0.0036 | 0.0039 | 0.0052 | 0.0068 | 0.0094 | 0.0122 | 62% |
| Zn–F | 2.067 | 1 | 0.0038 | 0.0043 | 0.0058 | 0.0077 | 0.0108 | 0.0140 | 57% |
| Zn–F | 2.068 | 1 | 0.0038 | 0.0043 | 0.0058 | 0.0076 | 0.0108 | 0.0140 | 63% |
| Zn–F | 2.075 | 1 | 0.0037 | 0.0042 | 0.0056 | 0.0074 | 0.0104 | 0.0135 | 58% |
| Zn–F | 2.081 | 1 | 0.0038 | 0.0043 | 0.0058 | 0.0077 | 0.0108 | 0.0141 | 55% |
| Zn–F | 2.104 | 1 | 0.0041 | 0.0047 | 0.0064 | 0.0086 | 0.0122 | 0.0159 | 51% |
| Zn–F | 2.137 | 1 | 0.0044 | 0.0052 | 0.0075 | 0.0102 | 0.0146 | 0.0191 | 47% |
| Sn–F | 2.030 | 1 | 0.0025 | 0.0026 | 0.0029 | 0.0036 | 0.0048 | 0.0060 | 88% |
| Sn–F | 2.042 | 1 | 0.0025 | 0.0026 | 0.0029 | 0.0035 | 0.0047 | 0.0059 | 92% |
| Sn–F | 2.054 | 1 | 0.0024 | 0.0025 | 0.0028 | 0.0034 | 0.0045 | 0.0058 | 82% |
| Sn–F | 2.063 | 1 | 0.0025 | 0.0026 | 0.0030 | 0.0037 | 0.0049 | 0.0062 | 85% |
| Sn–F | 2.077 | 1 | 0.0027 | 0.0028 | 0.0033 | 0.0041 | 0.0055 | 0.0070 | 86% |
| Sn–F | 2.094 | 1 | 0.0027 | 0.0028 | 0.0032 | 0.0040 | 0.0054 | 0.0069 | 83% |
| Sn–F | 2.100 | 1 | 0.0027 | 0.0029 | 0.0034 | 0.0043 | 0.0058 | 0.0075 | 77% |
| Sn–F | 2.116 | 1 | 0.0029 | 0.0031 | 0.0039 | 0.0050 | 0.0069 | 0.0089 | 78% |
| Sn–F | 2.119 | 1 | 0.0030 | 0.0031 | 0.0039 | 0.0049 | 0.0068 | 0.0087 | 75% |
| Sn–F | 2.127 | 1 | 0.0030 | 0.0032 | 0.0039 | 0.0050 | 0.0068 | 0.0088 | 88% |
| Sn–F | 2.137 | 1 | 0.0030 | 0.0033 | 0.0041 | 0.0053 | 0.0073 | 0.0095 | 77% |
| Sn–F | 2.142 | 1 | 0.0032 | 0.0034 | 0.0043 | 0.0056 | 0.0078 | 0.0101 | 79% |
| Sn–F | 2.170 | 1 | 0.0037 | 0.0042 | 0.0057 | 0.0077 | 0.0109 | 0.0142 | 72% |
| Sn–F | 2.214 | 1 | 0.0032 | 0.0037 | 0.0050 | 0.0067 | 0.0094 | 0.0122 | 69% |
| Sn–F | 2.241 | 1 | 0.0037 | 0.0045 | 0.0065 | 0.0088 | 0.0125 | 0.0164 | 59% |
| Sn–F | 2.248 | 1 | 0.0041 | 0.0047 | 0.0066 | 0.0089 | 0.0127 | 0.0166 | 69% |
| Sn–F | 2.290 | 1 | 0.0035 | 0.0042 | 0.0060 | 0.0081 | 0.0116 | 0.0151 | 60% |
| Sn–F | 2.326 | 1 | 0.0048 | 0.0064 | 0.0100 | 0.0140 | 0.0204 | 0.0269 | 54% |
| Sn–F | 2.379 | 1 | 0.0041 | 0.0054 | 0.0082 | 0.0114 | 0.0165 | 0.0216 | 64% |
| Sn–F | 2.448 | 1 | 0.0046 | 0.0067 | 0.0108 | 0.0153 | 0.0223 | 0.0294 | 35% |
| Sn–F | 2.490 | 1 | 0.0042 | 0.0060 | 0.0095 | 0.0133 | 0.0193 | 0.0255 | 39% |
| Sn–F | 2.558 | 1 | 0.0077 | 0.0134 | 0.0236 | 0.0345 | 0.0510 | 0.0677 | 27% |
| Sn–F | 2.655 | 1 | 0.0056 | 0.0092 | 0.0155 | 0.0223 | 0.0328 | 0.0434 | 14% |

Where a shell is narrow, a measurement sees its thermal σ² and the static variance of its lengths added together. By kind, and split at any gap of over 0.2 Å, these are:

| Pair | Contacts in the primitive cell | Mean length (Å) | Static variance (Å²) | Thermal σ² at 20 K (Å²) | At 300 K | Range of lengths (Å) | Range of σ² at 300 K |
| --- | --- | --- | --- | --- | --- | --- | --- |
| Mg–F | 24 | 1.994 | 0.0014 | 0.0041 | 0.0063 | 1.927 to 2.107 | 0.0046 to 0.0112 |
| K–F | 124 | 2.847 | 0.0243 | 0.0089 | 0.0322 | 2.509 to 3.322 | 0.0112 to 0.1165 |
| Zn–F | 18 | 2.031 | 0.0029 | 0.0035 | 0.0064 | 1.953 to 2.137 | 0.0042 to 0.0102 |
| Sn–F | 23 | 2.223 | 0.0299 | 0.0036 | 0.0088 | 2.030 to 2.655 | 0.0034 to 0.0345 |

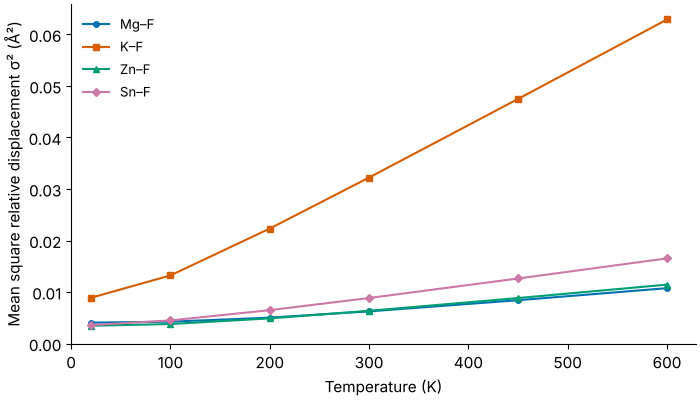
The mean σ² of each kind of near contact in S73. A stiff bond has a small value that rises slowly.

#### Pair distribution

Every pair within 13.5 Å adds a Gaussian of variance σ² at its distance. With ρᵢⱼ(r) the pairs of two elements per Å and per atom, each counted from both of its atoms, ρ the atoms per Å³ and w an element's weight, G(r) = Σ wᵢ·wⱼ·ρᵢⱼ(r)/(⟨w⟩²·r) − 4πr·ρ. Here ρ = 1/14.774. For X-rays w is taken as the atomic number, and for neutrons it is the natural element's scattering length in pymatgen's table. At 300 K, in 1/Å²:

| r (Å) | X-rays | neutrons |
| --- | --- | --- |
| 1.20 | −1.02 | −1.02 |
| 1.30 | −1.11 | −1.11 |
| 1.40 | −1.19 | −1.19 |
| 1.50 | −1.28 | −1.28 |
| 1.60 | −1.36 | −1.36 |
| 1.70 | −1.44 | −1.44 |
| 1.80 | −1.42 | −1.32 |
| 1.90 | −0.44 | 0.31 |
| 2.00 | 1.47 | 2.40 |
| 2.10 | 1.55 | 1.44 |
| 2.20 | −0.28 | −0.59 |
| 2.30 | −1.13 | −1.33 |
| 2.40 | −1.27 | −1.34 |
| 2.50 | −0.95 | −0.73 |
| 2.60 | −0.26 | 0.63 |
| 2.70 | 0.54 | 2.55 |
| 2.80 | 0.91 | 3.80 |
| 2.90 | 0.43 | 3.07 |
| 3.00 | −0.52 | 1.09 |
| 3.10 | −1.24 | −0.51 |
| 3.20 | −1.43 | −1.27 |
| 3.30 | −1.00 | −1.43 |
| 3.40 | 0.06 | −1.23 |
| 3.50 | 0.96 | −1.14 |
| 3.60 | 1.27 | −1.27 |
| 3.70 | 1.13 | −1.38 |
| 3.80 | 0.72 | −1.24 |
| 3.90 | 0.46 | −0.72 |
| 4.00 | 0.53 | −0.29 |
| 4.10 | 0.48 | −0.40 |
| 4.20 | 0.37 | −0.59 |
| 4.30 | 0.40 | −0.35 |
| 4.40 | 0.50 | 0.26 |
| 4.50 | 0.46 | 0.85 |
| 4.60 | 0.45 | 1.26 |
| 4.70 | 0.68 | 1.69 |
| 4.80 | 0.94 | 2.10 |
| 4.90 | 0.86 | 2.12 |
| 5.00 | 0.24 | 1.50 |
| 5.10 | −0.68 | 0.44 |
| 5.20 | −1.54 | −0.61 |
| 5.30 | −2.08 | −1.27 |
| 5.40 | −2.21 | −1.42 |
| 5.50 | −1.98 | −1.19 |
| 5.60 | −1.49 | −0.80 |
| 5.70 | −0.91 | −0.46 |
| 5.80 | −0.41 | −0.24 |
| 5.90 | −0.07 | 0.02 |
| 6.00 | 0.03 | 0.27 |
| 6.10 | 0.06 | 0.38 |
| 6.20 | 0.21 | 0.45 |
| 6.30 | 0.41 | 0.43 |
| 6.40 | 0.58 | 0.25 |
| 6.50 | 0.90 | −0.03 |
| 6.60 | 1.32 | −0.31 |
| 6.70 | 1.47 | −0.57 |
| 6.80 | 1.30 | −0.80 |
| 6.90 | 1.05 | −0.91 |
| 7.00 | 0.97 | −0.76 |
| 7.10 | 1.09 | −0.25 |
| 7.20 | 1.24 | 0.52 |
| 7.30 | 1.18 | 1.25 |
| 7.40 | 0.86 | 1.67 |
| 7.50 | 0.34 | 1.64 |
| 7.60 | −0.38 | 1.13 |
| 7.70 | −1.22 | 0.24 |
| 7.80 | −1.95 | −0.72 |
| 7.90 | −2.31 | −1.36 |
| 8.00 | −2.27 | −1.58 |

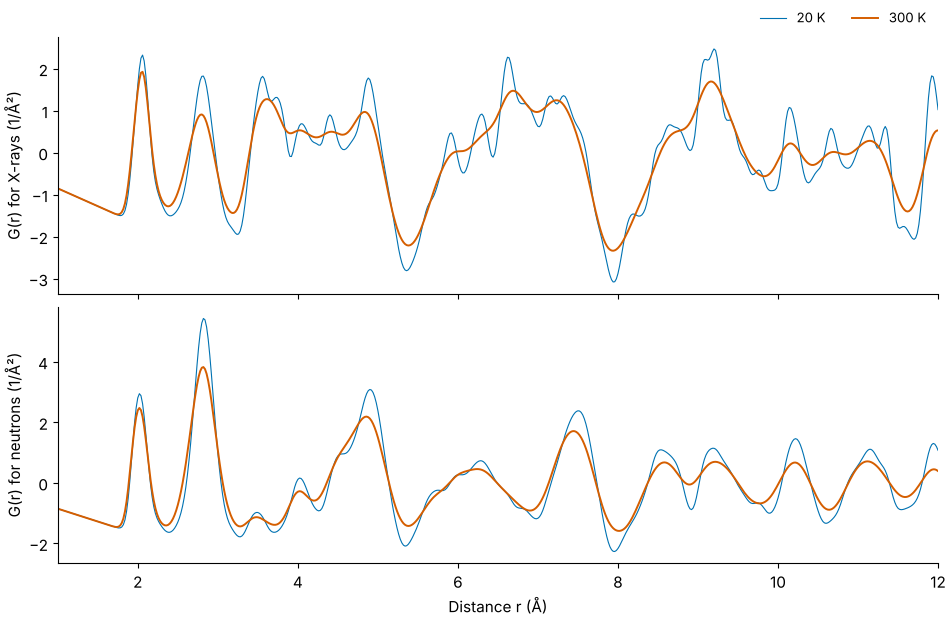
The reduced pair distribution function of S73 at 20 and 300 K, weighted for X-rays and for neutrons. The peaks' widths come from harmonic vibration alone, with no instrument's blur.

#### Kinetic energies and isotopes

An atom's kinetic energy K is half of its share of every mode's energy, and its mean force constant is its mass times its mean square angular frequency. K exceeds the classical 3kT/2 by an amount that, when hot, goes as the force constant over the mass, so among one element's sites the stiffest draws the heavy isotopes most. Modes too soft to count elsewhere are given their classical energy here. For a nominal isotope one unit heavier than the element's mean mass m, whether or not it has one, ln β = (K/kT − 3/2)/(m + 1), to first order in the mass. For the first site below at 300 K that is (43.418/25.852 − 1.5)/(19.00 + 1) = 8.97×10⁻³. Between two phases at equilibrium the difference of their 1000 ln β is the vibrational part of the fractionation, per thousand. In the heaviest elements the nucleus's size matters more.

| Element | Atoms | Nearest neighbour (Å) | K at 20 K (meV) | K at 300 K | K at 600 K | Force constant (N/m) | 1000 ln β at 300 K | At 600 K |
| --- | --- | --- | --- | --- | --- | --- | --- | --- |
| F | 1 | 2.016 | 21.219 | 43.418 | 79.952 | 73 | 8.97 | 2.32 |
| F | 1 | 2.063 | 21.952 | 44.059 | 80.304 | 84 | 10.22 | 2.66 |
| F | 1 | 2.119 | 23.283 | 44.123 | 80.320 | 84 | 10.34 | 2.67 |
| F | 1 | 2.042 | 24.062 | 44.826 | 80.704 | 96 | 11.70 | 3.04 |
| F | 1 | 1.984 | 23.692 | 44.182 | 80.344 | 85 | 10.45 | 2.70 |
| F | 1 | 1.980 | 20.782 | 43.091 | 79.775 | 68 | 8.34 | 2.15 |
| F | 1 | 2.017 | 24.916 | 44.654 | 80.591 | 92 | 11.37 | 2.94 |
| F | 1 | 1.940 | 23.759 | 44.656 | 80.622 | 94 | 11.37 | 2.97 |
| F | 1 | 2.014 | 26.302 | 45.390 | 80.988 | 105 | 12.79 | 3.32 |
| F | 1 | 1.953 | 25.538 | 45.480 | 81.070 | 108 | 12.96 | 3.40 |
| F | 1 | 1.957 | 24.872 | 44.970 | 80.784 | 99 | 11.98 | 3.12 |
| F | 1 | 2.170 | 20.889 | 43.243 | 79.854 | 70 | 8.64 | 2.22 |
| F | 1 | 2.077 | 20.584 | 43.459 | 79.985 | 74 | 9.05 | 2.35 |
| F | 1 | 1.944 | 22.559 | 43.808 | 80.155 | 79 | 9.73 | 2.51 |
| F | 1 | 1.961 | 21.137 | 43.532 | 80.021 | 75 | 9.20 | 2.38 |
| F | 1 | 2.127 | 20.637 | 43.154 | 79.811 | 69 | 8.46 | 2.18 |
| F | 1 | 2.107 | 22.383 | 43.748 | 80.121 | 78 | 9.61 | 2.48 |
| F | 1 | 2.030 | 24.957 | 45.177 | 80.892 | 102 | 12.38 | 3.23 |
| F | 1 | 2.028 | 23.093 | 43.917 | 80.207 | 81 | 9.94 | 2.56 |
| F | 1 | 1.991 | 23.812 | 44.396 | 80.469 | 89 | 10.87 | 2.82 |
| F | 1 | 2.075 | 24.352 | 44.791 | 80.687 | 96 | 11.63 | 3.03 |
| F | 1 | 2.025 | 23.275 | 44.311 | 80.431 | 88 | 10.70 | 2.78 |
| F | 1 | 1.953 | 21.085 | 43.571 | 80.047 | 76 | 9.27 | 2.41 |
| F | 1 | 2.013 | 24.204 | 44.510 | 80.527 | 91 | 11.09 | 2.87 |
| F | 1 | 1.927 | 22.753 | 44.320 | 80.448 | 88 | 10.72 | 2.80 |
| F | 1 | 1.960 | 24.770 | 44.932 | 80.765 | 98 | 11.90 | 3.10 |
| F | 1 | 2.006 | 24.564 | 44.700 | 80.630 | 94 | 11.46 | 2.97 |
| F | 1 | 1.985 | 24.782 | 44.861 | 80.720 | 97 | 11.77 | 3.06 |
| F | 1 | 2.017 | 23.610 | 44.217 | 80.372 | 86 | 10.52 | 2.72 |
| F | 1 | 1.965 | 20.976 | 43.540 | 80.030 | 76 | 9.21 | 2.39 |
| F | 1 | 2.030 | 23.308 | 44.299 | 80.425 | 88 | 10.68 | 2.77 |
| F | 1 | 2.068 | 23.501 | 44.408 | 80.481 | 89 | 10.89 | 2.83 |
| F | 1 | 1.980 | 25.085 | 45.124 | 80.868 | 101 | 12.27 | 3.20 |
| F | 1 | 2.027 | 27.164 | 46.142 | 81.419 | 118 | 14.24 | 3.74 |
| F | 1 | 1.955 | 23.972 | 44.407 | 80.472 | 89 | 10.89 | 2.82 |
| F | 1 | 1.953 | 21.971 | 43.641 | 80.071 | 77 | 9.41 | 2.43 |
| Mg | 1 | 1.980 | 32.489 | 48.170 | 82.466 | 192 | 14.36 | 3.75 |
| Mg | 1 | 1.940 | 33.776 | 49.057 | 82.962 | 212 | 15.71 | 4.13 |
| Mg | 1 | 1.944 | 31.451 | 47.754 | 82.252 | 184 | 13.72 | 3.59 |
| Mg | 1 | 1.927 | 32.786 | 48.401 | 82.603 | 198 | 14.71 | 3.86 |
| K | 1 | 2.627 | 12.620 | 40.315 | 78.333 | 48 | 1.48 | 0.37 |
| K | 1 | 2.509 | 12.635 | 40.399 | 78.377 | 51 | 1.56 | 0.40 |
| K | 1 | 2.589 | 12.130 | 40.188 | 78.268 | 44 | 1.36 | 0.34 |
| K | 1 | 2.675 | 13.084 | 40.395 | 78.373 | 51 | 1.56 | 0.39 |
| K | 1 | 2.647 | 12.332 | 40.229 | 78.289 | 46 | 1.40 | 0.35 |
| K | 1 | 2.560 | 12.739 | 40.346 | 78.349 | 49 | 1.51 | 0.38 |
| K | 1 | 2.709 | 12.523 | 40.246 | 78.297 | 46 | 1.42 | 0.36 |
| K | 1 | 2.765 | 11.402 | 40.005 | 78.176 | 39 | 1.18 | 0.30 |
| K | 1 | 2.692 | 11.694 | 40.097 | 78.222 | 41 | 1.27 | 0.32 |
| K | 1 | 2.734 | 11.826 | 40.094 | 78.220 | 41 | 1.27 | 0.32 |
| K | 1 | 2.717 | 11.499 | 40.018 | 78.181 | 39 | 1.20 | 0.30 |
| K | 1 | 2.532 | 12.021 | 40.234 | 78.292 | 46 | 1.40 | 0.35 |
| Zn | 1 | 1.953 | 18.432 | 42.291 | 79.361 | 189 | 2.05 | 0.53 |
| Zn | 1 | 1.955 | 18.484 | 42.290 | 79.358 | 188 | 2.05 | 0.52 |
| Zn | 1 | 1.953 | 18.356 | 42.292 | 79.362 | 189 | 2.05 | 0.53 |
| Sn | 1 | 2.063 | 12.490 | 40.739 | 78.564 | 192 | 0.63 | 0.16 |
| Sn | 1 | 2.054 | 12.736 | 40.834 | 78.613 | 201 | 0.66 | 0.17 |
| Sn | 1 | 2.030 | 12.418 | 40.926 | 78.668 | 212 | 0.69 | 0.18 |
| Sn | 1 | 2.042 | 12.220 | 40.876 | 78.641 | 207 | 0.68 | 0.18 |
| Sn | 1 | 2.100 | 12.690 | 40.757 | 78.570 | 193 | 0.64 | 0.16 |

### Limits

As a test, six supercells were drawn from the harmonic phonons' own distribution of displacements, with zero-point motion. This is the rms force that the harmonic constants miss in them, as a share of the whole, at the first of 100, 300 and 600 K where it passes 40%. A large share need not shift an element's mean frequency much.

| T (K) | All atoms of S73 | F | Mg | K | Zn | Sn |
| --- | --- | --- | --- | --- | --- | --- |
| 300 | 36% | 36% | 28% | 45% | 34% | 34% |
| 600 | 61% | 60% | 41% | 77% | 52% | 44% |

The motion is harmonic, so the peaks are symmetric. These values have no error bar of their own. In S73 61% of the rms force at 600 K isn't harmonic, so its values at that temperature and above are rough. For K in S73 45% of the rms force isn't harmonic at 300 K, so that element's motion is rough from there. No separate long-range electric term is added to the phonons, so the splitting of longitudinal from transverse optical modes is missing at Γ and rough near it. The K–F shell has no clear end, as the next distance after 3.322 Å is 3.426 Å. The Sn–F shell has no clear end, as the next distance after 2.655 Å is 2.783 Å.

## Carrier masses of K12Mg4Zn3Sn5F36 (S73)

The bands are VASP's, in r²SCAN, with a Hubbard U where the polymorph has one.

The values are those of state S73, which stands for the polymorph.

### The bands

The cell, in Å, is the one relaxed in r²SCAN+rVV10, with 60 atoms. Tensors below are in its Cartesian frame, directions in square brackets are the nearest short multiples of its vectors, within 8°, and k-points are fractions of its reciprocal vectors.

```
    9.0182    -0.0008    -0.0290
    2.0408     8.9893    -0.0201
    2.1750     2.1886    10.8367
```

The density was found in r²SCAN without spin–orbit coupling, in VASP, with plane waves to 500 eV on a 3×3×3 mesh. rVV10, which serves the forces, is left out.

VASP printed these iterations, with the energy, its change and the residuals:

```
       N       E                     dE             d eps       ncg     rms          rms(c)
DAV:   1    -0.560231402886E+03   -0.56023E+03   -0.11061E+01 14990   0.281E+01    0.375E+00
DAV:   2    -0.560018494638E+03    0.21291E+00   -0.16035E+00 16520   0.108E+01    0.204E+00
DAV:   3    -0.560012028110E+03    0.64665E-02   -0.38460E-01 16520   0.407E+00    0.147E+00
DAV:   4    -0.560022160989E+03   -0.10133E-01   -0.75518E-02 16500   0.332E+00    0.797E-01
DAV:   5    -0.560015557368E+03    0.66036E-02   -0.23728E-02 16420   0.156E+00    0.307E-01
DAV:   6    -0.560015482099E+03    0.75269E-04   -0.12578E-02 14610   0.111E+00    0.141E-01
DAV:   7    -0.560015837692E+03   -0.35559E-03   -0.41173E-03 13730   0.435E-01    0.119E-01
DAV:   8    -0.560015344906E+03    0.49279E-03   -0.44398E-04  8190   0.301E-01    0.482E-02
DAV:   9    -0.560015191882E+03    0.15302E-03   -0.65163E-04  9900   0.215E-01    0.185E-02
DAV:  10    -0.560015116542E+03    0.75340E-04   -0.11400E-04  6440   0.143E-01    0.762E-03
DAV:  11    -0.560015073596E+03    0.42947E-04   -0.75260E-05  6440   0.134E-01    0.113E-02
DAV:  12    -0.560015077009E+03   -0.34136E-05   -0.75269E-05  6440   0.964E-02
   1 F= -.56001508E+03 E0= -.56001508E+03  d E =-.102406E-28
```

Transport needs the bands' slopes within a few kT of each edge, which a uniform mesh smooths over where a valley is narrow. So the levels were found on a 6×6×4 mesh. No band bends sharply enough near an edge to need a finer spacing there. The mesh has 76 distinct k-points. 4 valence and 6 conduction bands come within 1.2 eV of the edges, and BoltzTraP2 fitted each by a Fourier series that reaches 98 Å in real space. The density, the levels and the fit took 5219 s on 60 CPUs (Intel Xeon).

These are the levels in eV that VASP returned at those k-points, beginning with the nearest to either edge. V1 is the highest valence level and C1 the lowest conduction level.

| k | V3 | V2 | V1 | C1 | C2 | C3 |
| --- | --- | --- | --- | --- | --- | --- |
| (0, 0, 0.5) | 1.5335 | 1.7272 | 2.2238 | 6.2256 | 6.5388 | 6.8014 |
| (0.5, 0, 0.5) | 1.6684 | 1.7840 | 2.0787 | 6.1634 | 6.5150 | 6.7109 |
| (0, 0.167, 0.5) | 1.5630 | 1.7366 | 2.2217 | 6.2220 | 6.5483 | 6.7367 |
| (0, 0.333, 0.5) | 1.6113 | 1.7539 | 2.2175 | 6.2180 | 6.5719 | 6.6960 |
| (0.333, 0, 0.5) | 1.6352 | 1.7631 | 2.1238 | 6.1703 | 6.5230 | 6.7345 |
| (0.5, 0, 0.25) | 1.6823 | 1.7705 | 2.0716 | 6.1709 | 6.4814 | 6.6413 |
| (0.333, 0, 0.25) | 1.6555 | 1.7771 | 2.0846 | 6.1713 | 6.4907 | 6.6596 |
| (0, 0.5, 0.5) | 1.6327 | 1.7617 | 2.2154 | 6.2166 | 6.6024 | 6.6949 |
| (0.333, −0.167, 0.5) | 1.6601 | 1.7669 | 2.1210 | 6.1740 | 6.5357 | 6.6805 |
| (0.5, 0, 0) | 1.7030 | 1.7532 | 2.0625 | 6.1793 | 6.4573 | 6.5704 |
| (0.333, −0.167, 0.25) | 1.6736 | 1.7824 | 2.0821 | 6.1819 | 6.5394 | 6.6698 |
| (0.333, 0, −0.25) | 1.6445 | 1.7464 | 2.1240 | 6.1823 | 6.5024 | 6.6185 |
| (0.333, −0.167, −0.25) | 1.6704 | 1.7529 | 2.1193 | 6.1826 | 6.4916 | 6.5899 |
| (0.167, −0.167, 0.5) | 1.6195 | 1.7444 | 2.1912 | 6.1833 | 6.5587 | 6.7054 |
| (0.167, −0.167, 0.25) | 1.6407 | 1.7611 | 2.1431 | 6.1845 | 6.5703 | 6.6944 |
| (0.333, 0, 0) | 1.6684 | 1.7579 | 2.0847 | 6.1846 | 6.4674 | 6.5677 |
| (0.333, −0.167, 0) | 1.6863 | 1.7673 | 2.0798 | 6.1917 | 6.4863 | 6.5864 |
| (0.167, 0, 0.5) | 1.5678 | 1.7375 | 2.1941 | 6.2012 | 6.5319 | 6.7759 |
| (0.5, 0.167, 0.5) | 1.6343 | 1.7985 | 2.0786 | 6.1931 | 6.4951 | 6.7075 |
| (0.167, 0.167, 0.5) | 1.5361 | 1.7462 | 2.1933 | 6.2380 | 6.4928 | 6.8049 |
| (0.167, −0.167, −0.25) | 1.6278 | 1.7523 | 2.1714 | 6.1939 | 6.5148 | 6.5830 |
| (0.167, −0.167, 0) | 1.6484 | 1.7742 | 2.1189 | 6.1949 | 6.5100 | 6.5894 |
| (0.167, 0, 0.25) | 1.5907 | 1.7634 | 2.1431 | 6.1952 | 6.4921 | 6.7048 |
| (0.5, 0.167, 0.25) | 1.6548 | 1.7784 | 2.0720 | 6.1955 | 6.4627 | 6.6181 |
| (0.167, 0.333, 0.5) | 1.5659 | 1.7628 | 2.1895 | 6.2552 | 6.4929 | 6.7304 |
| (0.167, −0.333, 0.5) | 1.6415 | 1.7589 | 2.1874 | 6.2026 | 6.5689 | 6.6668 |
| (0.167, 0.5, 0.5) | 1.6169 | 1.7690 | 2.1865 | 6.2366 | 6.5658 | 6.6419 |
| (0.167, 0, 0) | 1.6035 | 1.7679 | 2.1205 | 6.2027 | 6.4661 | 6.5995 |
| (0, 0, 0.25) | 1.5529 | 1.7459 | 2.1833 | 6.2226 | 6.5022 | 6.6762 |
| (0, 0.167, −0.25) | 1.5828 | 1.7437 | 2.1833 | 6.2189 | 6.5524 | 6.7473 |
| (0.5, 0.167, −0.25) | 1.6461 | 1.7828 | 2.0718 | 6.2047 | 6.5015 | 6.6947 |
| (0, 0.167, 0.25) | 1.5779 | 1.7605 | 2.1809 | 6.2261 | 6.4781 | 6.6443 |
| (0, 0.333, −0.25) | 1.6274 | 1.7554 | 2.1809 | 6.2216 | 6.6122 | 6.7336 |
| (0, 0.333, 0.25) | 1.6226 | 1.7724 | 2.1786 | 6.2295 | 6.5100 | 6.6644 |
| (0, 0.5, 0.25) | 1.6442 | 1.7694 | 2.1786 | 6.2277 | 6.6096 | 6.6809 |
| (0.5, 0.167, 0) | 1.6727 | 1.7592 | 2.0634 | 6.2083 | 6.4706 | 6.5980 |
| (0.333, 0.167, 0.25) | 1.5956 | 1.7898 | 2.0851 | 6.2089 | 6.4435 | 6.6888 |
| (0.167, 0, −0.25) | 1.5807 | 1.7375 | 2.1756 | 6.2095 | 6.5350 | 6.5969 |
| (0.167, 0.167, −0.25) | 1.5521 | 1.7343 | 2.1759 | 6.2420 | 6.5230 | 6.7105 |
| (0.167, −0.333, 0.25) | 1.6570 | 1.7727 | 2.1410 | 6.2114 | 6.6204 | 6.6684 |
| (0.167, −0.333, −0.25) | 1.6488 | 1.7621 | 2.1674 | 6.2129 | 6.5217 | 6.6328 |
| (0.333, 0.167, 0.5) | 1.5720 | 1.7779 | 2.1245 | 6.2142 | 6.4808 | 6.7817 |
| (0.167, 0.333, −0.25) | 1.5804 | 1.7458 | 2.1721 | 6.2562 | 6.5486 | 6.7424 |
| (0, 0, 0) | 1.5708 | 1.7731 | 2.1354 | 6.2169 | 6.4528 | 6.6406 |
| (0.167, 0.5, −0.25) | 1.6279 | 1.7591 | 2.1679 | 6.2424 | 6.5851 | 6.6607 |
| (0, 0.167, 0) | 1.5967 | 1.7754 | 2.1360 | 6.2210 | 6.4791 | 6.6589 |
| (0.167, −0.333, 0) | 1.6644 | 1.7797 | 2.1174 | 6.2218 | 6.5681 | 6.6378 |
| (0.333, 0.167, 0) | 1.6131 | 1.7573 | 2.0876 | 6.2249 | 6.4639 | 6.6245 |
| (0.333, −0.333, 0.5) | 1.6264 | 1.7886 | 2.1192 | 6.2253 | 6.5134 | 6.6453 |
| (0.333, 0.167, −0.25) | 1.5853 | 1.7497 | 2.1262 | 6.2281 | 6.5029 | 6.7014 |
| (0.333, −0.333, −0.25) | 1.6406 | 1.7660 | 2.1172 | 6.2296 | 6.5058 | 6.5973 |
| (0.167, 0.167, 0.25) | 1.5573 | 1.7761 | 2.1412 | 6.2318 | 6.4350 | 6.7276 |
| (0, 0.333, 0) | 1.6379 | 1.7801 | 2.1367 | 6.2320 | 6.5490 | 6.6995 |
| (0.167, 0.167, 0) | 1.5741 | 1.7668 | 2.1206 | 6.2355 | 6.4564 | 6.6725 |
| (0.333, −0.333, 0.25) | 1.6398 | 1.7997 | 2.0803 | 6.2371 | 6.5298 | 6.7016 |
| (0, 0.5, 0) | 1.6552 | 1.7827 | 2.1370 | 6.2386 | 6.6143 | 6.6966 |
| (0.333, −0.333, 0) | 1.6570 | 1.7744 | 2.0786 | 6.2422 | 6.5223 | 6.6417 |
| (0.167, 0.333, 0.25) | 1.5831 | 1.7873 | 2.1392 | 6.2620 | 6.4407 | 6.7444 |
| (0.167, 0.5, 0.25) | 1.6308 | 1.7862 | 2.1392 | 6.2503 | 6.5341 | 6.7076 |
| (0.5, 0.333, 0.5) | 1.5680 | 1.8191 | 2.0784 | 6.2492 | 6.4501 | 6.7279 |
| (0.5, 0.333, 0.25) | 1.5889 | 1.7937 | 2.0725 | 6.2501 | 6.4505 | 6.6570 |
| (0.167, 0.5, 0) | 1.6427 | 1.7785 | 2.1179 | 6.2554 | 6.5686 | 6.7119 |
| (0.333, 0.333, 0.25) | 1.5574 | 1.8033 | 2.0833 | 6.2597 | 6.4251 | 6.7569 |
| (0.333, 0.333, 0.5) | 1.5345 | 1.7951 | 2.1224 | 6.2614 | 6.4421 | 6.7832 |
| (0.167, 0.333, 0) | 1.5990 | 1.7719 | 2.1195 | 6.2616 | 6.4949 | 6.7522 |
| (0.5, 0.333, −0.25) | 1.5833 | 1.7954 | 2.0723 | 6.2622 | 6.4846 | 6.7548 |
| (0.333, 0.333, −0.25) | 1.5487 | 1.7609 | 2.1239 | 6.2719 | 6.4920 | 6.7463 |
| (0.5, 0.333, 0) | 1.6097 | 1.7663 | 2.0649 | 6.2646 | 6.4841 | 6.6782 |
| (0.333, 0.5, 0.5) | 1.5669 | 1.8011 | 2.1198 | 6.2701 | 6.4537 | 6.6973 |
| (0.333, 0.5, −0.25) | 1.5810 | 1.7698 | 2.1196 | 6.2730 | 6.5004 | 6.6648 |
| (0.5, 0.5, 0.5) | 1.5316 | 1.8276 | 2.0781 | 6.2724 | 6.4291 | 6.7533 |
| (0.333, 0.333, 0) | 1.5760 | 1.7637 | 2.0862 | 6.2725 | 6.4723 | 6.7307 |
| (0.333, 0.5, 0.25) | 1.5853 | 1.8078 | 2.0811 | 6.2796 | 6.4571 | 6.7653 |
| (0.5, 0.5, 0.25) | 1.5498 | 1.8002 | 2.0726 | 6.2812 | 6.4550 | 6.7312 |
| (0.333, 0.5, 0) | 1.6035 | 1.7717 | 2.0820 | 6.2828 | 6.5055 | 6.7265 |
| (0.5, 0.5, 0) | 1.5734 | 1.7692 | 2.0656 | 6.2907 | 6.4840 | 6.7500 |

BoltzTraP2 returned 2.2237 eV for the valence band's top and 6.1630 eV for the conduction band's bottom. Their difference is a gap of 3.939 eV, against 3.909 eV in the run that relaxed the cell, which had rVV10 and other settings. A semilocal gap is too narrow, and a hybrid functional widens it by mixing in exact exchange. In separate runs in our DFT code, the dielectric-dependent hybrid of r²SCAN made this state's gap 2.702 eV wider than r²SCAN did, so for transport the two sides were moved that much further apart. That matters only for carriers that heat excites across it, and leaves the masses as they are.

A series can swing between its points, so 40 further k-points beside the edges were calculated and kept out of the fit:

| k | V1 calculated | V1 fitted | C1 calculated | C1 fitted |
| --- | --- | --- | --- | --- |
| (−0.012, −0.007, −0.493) | 2.2235 | 2.2235 | 6.2256 | 6.2255 |
| (−0.009, 0.019, 0.461) | 2.2227 | 2.2227 | 6.2254 | 6.2252 |
| (0.032, −0.047, 0.476) | 2.2215 | 2.2216 | 6.2212 | 6.2212 |
| (0.059, 0.038, 0.398) | 2.2089 | 2.2087 | 6.2240 | 6.2234 |
| (−0.012, 0.159, −0.493) | 2.2216 | 2.2216 | 6.2193 | 6.2194 |
| (−0.009, 0.185, 0.461) | 2.2201 | 2.2200 | 6.2204 | 6.2204 |
| (0.032, 0.12, 0.476) | 2.2207 | 2.2207 | 6.2288 | 6.2284 |
| (0.059, 0.205, 0.398) | 2.2062 | 2.2059 | 6.2358 | 6.2354 |
| (−0.012, 0.326, −0.493) | 2.2174 | 2.2174 | 6.2157 | 6.2155 |
| (−0.009, 0.352, 0.461) | 2.2159 | 2.2159 | 6.2173 | 6.2172 |
| (0.032, 0.286, 0.476) | 2.2168 | 2.2167 | 6.2271 | 6.2274 |
| (0.059, 0.371, 0.398) | 2.2027 | 2.2024 | 6.2327 | 6.2335 |
| (−0.012, 0.493, −0.493) | 2.2151 | 2.2152 | 6.2166 | 6.2166 |
| (−0.009, −0.481, 0.461) | 2.2145 | 2.2145 | 6.2171 | 6.2171 |
| (0.032, 0.453, 0.476) | 2.2137 | 2.2137 | 6.2199 | 6.2201 |
| (0.059, −0.462, 0.398) | 2.2019 | 2.2018 | 6.2189 | 6.2189 |
| (0.155, −0.007, −0.493) | 2.1986 | 2.1986 | 6.2028 | 6.2028 |
| (0.158, 0.019, 0.461) | 2.1927 | 2.1924 | 6.2056 | 6.2055 |
| (0.199, −0.047, 0.476) | 2.1793 | 2.1791 | 6.1845 | 6.1845 |
| (0.226, 0.038, 0.398) | 2.1553 | 2.1546 | 6.1926 | 6.1927 |
| (0.322, −0.007, 0.257) | 2.0891 | 2.0890 | 6.1711 | 6.1710 |
| (0.325, 0.019, 0.211) | 2.0826 | 2.0829 | 6.1760 | 6.1760 |
| (0.365, −0.047, 0.226) | 2.0732 | 2.0737 | 6.1695 | 6.1695 |
| (0.392, 0.038, 0.148) | 2.0665 | 2.0673 | 6.1787 | 6.1787 |
| (0.322, −0.007, −0.493) | 2.1298 | 2.1298 | 6.1708 | 6.1708 |
| (0.325, 0.019, 0.461) | 2.1227 | 2.1225 | 6.1734 | 6.1733 |
| (0.365, −0.047, 0.476) | 2.1069 | 2.1067 | 6.1635 | 6.1634 |
| (0.392, 0.038, 0.398) | 2.0887 | 2.0886 | 6.1697 | 6.1695 |
| (0.322, −0.174, −0.493) | 2.1269 | 2.1269 | 6.1747 | 6.1748 |
| (0.325, −0.148, 0.461) | 2.1202 | 2.1199 | 6.1703 | 6.1703 |
| (0.365, −0.214, 0.476) | 2.1045 | 2.1044 | 6.1898 | 6.1898 |
| (0.392, −0.129, 0.398) | 2.0867 | 2.0868 | 6.1728 | 6.1729 |
| (0.488, −0.007, 0.257) | 2.0702 | 2.0703 | 6.1704 | 6.1704 |
| (0.491, 0.019, 0.211) | 2.0683 | 2.0684 | 6.1726 | 6.1726 |
| (−0.468, −0.047, 0.226) | 2.0772 | 2.0768 | 6.1785 | 6.1786 |
| (−0.441, 0.038, 0.148) | 2.0770 | 2.0767 | 6.1766 | 6.1767 |
| (0.488, −0.007, −0.493) | 2.0791 | 2.0791 | 6.1634 | 6.1634 |
| (0.491, 0.019, 0.461) | 2.0783 | 2.0784 | 6.1640 | 6.1640 |
| (−0.468, −0.047, 0.476) | 2.0816 | 2.0816 | 6.1680 | 6.1680 |
| (−0.441, 0.038, 0.398) | 2.0890 | 2.0888 | 6.1653 | 6.1653 |

Over all the bands, weighted by how near each level is to its edge, the root mean square miss is 0.4 meV. The series doesn't overshoot the calculated edges.

### Valleys and band edges

A valley is a minimum of a band's distance from the gap. Minima with a barrier of under 15 meV between them count as one valley, which is placed at a point of symmetry if it holds one, and its depth is that of its lowest point. These lie within 0.3 eV of their edge. Copies are those that symmetry makes, less any that are joined in that way, and more copies or bands hold more carriers at the same energy.

| Carriers | k | Depth (eV) | Copies | Bands |
| --- | --- | --- | --- | --- |
| holes | (0, 0, 0.5) | 0.000 | 1 | 1 |
| electrons | (0.5, 0, 0.5) | 0.000 | 1 | 1 |
| electrons | (0.5, 0.5, 0.5) | 0.257 | 1 | 1 |

The highest valence band is 0.16 eV wide among the calculated points, and the lowest conduction band 0.13 eV.

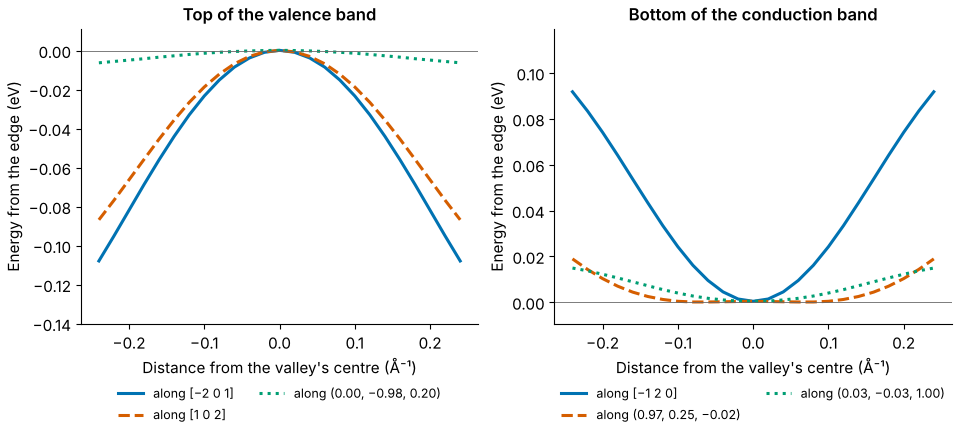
The interpolated bands of K12Mg4Zn3Sn5F36 (S73) near each edge, in r²SCAN, along the three principal axes of that side's conductivity. Thick lines are the band at the edge, and thin ones any of the next three that come into view. The two panels have their own scales.

The band at the holes' edge, in eV from that edge, through k = (0, 0, 0.5):

| Distance (Å⁻¹) | Along [−2 0 1] | Along [1 0 2] | Along (0.00, −0.98, 0.20) |
| --- | --- | --- | --- |
| −0.24 | −0.1079 | −0.0868 | −0.0063 |
| −0.22 | −0.0951 | −0.0768 | −0.0056 |
| −0.20 | −0.0819 | −0.0663 | −0.0049 |
| −0.18 | −0.0687 | −0.0558 | −0.0042 |
| −0.16 | −0.0560 | −0.0454 | −0.0034 |
| −0.14 | −0.0440 | −0.0356 | −0.0027 |
| −0.12 | −0.0330 | −0.0266 | −0.0020 |
| −0.10 | −0.0233 | −0.0187 | −0.0014 |
| −0.08 | −0.0151 | −0.0121 | −0.0009 |
| −0.06 | −0.0085 | −0.0068 | −0.0005 |
| −0.04 | −0.0038 | −0.0030 | −0.0002 |
| −0.02 | −0.0009 | −0.0007 | 0.0000 |
| 0.00 | 0.0001 | 0.0001 | 0.0001 |
| 0.02 | −0.0009 | −0.0007 | 0.0000 |
| 0.04 | −0.0038 | −0.0030 | −0.0002 |
| 0.06 | −0.0085 | −0.0068 | −0.0005 |
| 0.08 | −0.0151 | −0.0121 | −0.0009 |
| 0.10 | −0.0233 | −0.0187 | −0.0014 |
| 0.12 | −0.0330 | −0.0266 | −0.0020 |
| 0.14 | −0.0440 | −0.0356 | −0.0027 |
| 0.16 | −0.0560 | −0.0454 | −0.0034 |
| 0.18 | −0.0687 | −0.0558 | −0.0042 |
| 0.20 | −0.0819 | −0.0663 | −0.0049 |
| 0.22 | −0.0951 | −0.0768 | −0.0056 |
| 0.24 | −0.1079 | −0.0868 | −0.0063 |

Its rise is its mean move away from the gap at ±0.04 Å⁻¹, and a parabola has m/mₑ = 3.81 eV Å² × k² over that rise. These masses are the fitted series' at this one point, and the next section's average over all the warm carriers. A rise that is smaller than the fit's miss of 0.4 meV gives only a rough one.

| Along | Rise (meV) | Mass (mₑ) |
| --- | --- | --- |
| [−2 0 1] | 3.90 | 1.6 |
| [1 0 2] | 3.10 | 2.0 |
| (0.00, −0.98, 0.20) | 0.30 | 20 |

The band at the electrons' edge, in eV from that edge, through k = (0.5, 0, 0.5):

| Distance (Å⁻¹) | Along [−1 2 0] | Along (0.97, 0.25, −0.02) | Along (0.03, −0.03, 1.00) |
| --- | --- | --- | --- |
| −0.24 | 0.0918 | 0.0189 | 0.0149 |
| −0.22 | 0.0834 | 0.0143 | 0.0137 |
| −0.20 | 0.0741 | 0.0103 | 0.0122 |
| −0.18 | 0.0641 | 0.0070 | 0.0106 |
| −0.16 | 0.0537 | 0.0044 | 0.0089 |
| −0.14 | 0.0434 | 0.0025 | 0.0072 |
| −0.12 | 0.0334 | 0.0012 | 0.0055 |
| −0.10 | 0.0242 | 0.0004 | 0.0040 |
| −0.08 | 0.0161 | 0.0001 | 0.0027 |
| −0.06 | 0.0095 | 0.0001 | 0.0017 |
| −0.04 | 0.0045 | 0.0002 | 0.0010 |
| −0.02 | 0.0014 | 0.0003 | 0.0005 |
| 0.00 | 0.0004 | 0.0004 | 0.0004 |
| 0.02 | 0.0014 | 0.0003 | 0.0005 |
| 0.04 | 0.0045 | 0.0002 | 0.0010 |
| 0.06 | 0.0095 | 0.0001 | 0.0017 |
| 0.08 | 0.0161 | 0.0001 | 0.0027 |
| 0.10 | 0.0242 | 0.0004 | 0.0040 |
| 0.12 | 0.0334 | 0.0012 | 0.0055 |
| 0.14 | 0.0434 | 0.0025 | 0.0072 |
| 0.16 | 0.0537 | 0.0044 | 0.0089 |
| 0.18 | 0.0641 | 0.0070 | 0.0106 |
| 0.20 | 0.0741 | 0.0103 | 0.0122 |
| 0.22 | 0.0834 | 0.0143 | 0.0137 |
| 0.24 | 0.0918 | 0.0189 | 0.0149 |

Its rises and masses are found in the same way.

| Along | Rise (meV) | Mass (mₑ) |
| --- | --- | --- |
| [−1 2 0] | 4.10 | 1.5 |
| (0.97, 0.25, −0.02) | −0.20 | flat |
| (0.03, −0.03, 1.00) | 0.60 | 10 |

### Effective masses

The mass that counts for conduction averages over every valley and band that the carriers occupy. With one time τ between collisions, σ = ne²τ/m, so the calculated σ/τ and n give the tensor 1/m without any knowledge of τ.

For holes at 300 K, BoltzTraP2 returned these densities and conductivities, with σ/τ in 10¹⁶ S/(m s):

| Fermi level into the band (eV) | Holes per cm³ | xx | xy | xz | yy | yz | zz |
| --- | --- | --- | --- | --- | --- | --- | --- |
| −0.250 | 1.38×10¹⁶ | 0.0167 | −0.0004 | −0.0018 | 0.0007 | 0.0027 | 0.0138 |
| −0.230 | 2.99×10¹⁶ | 0.0361 | −0.0008 | −0.0038 | 0.0014 | 0.0059 | 0.0299 |
| −0.210 | 6.49×10¹⁶ | 0.0783 | −0.0017 | −0.0083 | 0.0031 | 0.0129 | 0.0647 |
| −0.190 | 1.41×10¹⁷ | 0.1698 | −0.0037 | −0.0179 | 0.0068 | 0.0279 | 0.1402 |
| −0.170 | 3.05×10¹⁷ | 0.3679 | −0.0079 | −0.0389 | 0.0146 | 0.0604 | 0.3038 |
| −0.150 | 6.60×10¹⁷ | 0.7969 | −0.0171 | −0.0842 | 0.0317 | 0.1309 | 0.6580 |
| −0.130 | 1.43×10¹⁸ | 1.7245 | −0.0371 | −0.1822 | 0.0686 | 0.2832 | 1.4236 |
| −0.110 | 3.09×10¹⁸ | 3.7249 | −0.0800 | −0.3932 | 0.1480 | 0.6114 | 3.0732 |
| −0.090 | 6.65×10¹⁸ | 8.0136 | −0.1718 | −0.8444 | 0.3178 | 1.3138 | 6.6033 |
| −0.070 | 1.42×10¹⁹ | 17.0940 | −0.3650 | −1.7943 | 0.6749 | 2.7955 | 14.0478 |
| −0.050 | 2.99×10¹⁹ | 35.8331 | −0.7586 | −3.7313 | 1.4019 | 5.8290 | 29.2820 |
| −0.030 | 6.13×10¹⁹ | 72.6244 | −1.5114 | −7.4398 | 2.7906 | 11.6846 | 58.6633 |

Between those rows, the 1.0×10¹⁷ holes per cm³ of a net doping of 10¹⁷ have this σ/τ, in the same unit:

```
    0.120748    -0.002597    -0.012765
   -0.002597     0.004807     0.019840
   -0.012765     0.019840     0.099725
```

Dividing by ne²/mₑ = 0.2818, also in that unit, gives 1/m in 1/mₑ:

```
    0.42850    -0.00922    -0.04530
   -0.00922     0.01706     0.07040
   -0.04530     0.07040     0.35389
```

Its principal masses are 2.2 along [2 0 −1], 2.9 along [1 0 2] and over 30 along (0.00, 0.98, −0.20). The conductivity mass of grains side by side is their harmonic mean, 3.75 mₑ. The Fermi level lies 0.199 eV from the edge, inside the gap, where one parabolic band of free electrons would hold 1.15×10¹⁶ per cm³. The density-of-states mass is therefore (1.00×10¹⁷/1.15×10¹⁶)^(2/3) = 4.24 mₑ.

With four different tenths of the k-points left out of the fit, though never the two at the edges, the conductivity mass is 3.746, 3.750, 3.748 and 3.750. Its largest change, 0.0064 mₑ, is taken as the error from the sampling.

For electrons at 300 K, BoltzTraP2 returned these densities and conductivities, with σ/τ in 10¹⁶ S/(m s):

| Fermi level into the band (eV) | Electrons per cm³ | xx | xy | xz | yy | yz | zz |
| --- | --- | --- | --- | --- | --- | --- | --- |
| −0.270 | 1.14×10¹⁶ | 0.0030 | −0.0021 | −0.0001 | 0.0106 | 0.0004 | 0.0007 |
| −0.250 | 2.48×10¹⁶ | 0.0064 | −0.0045 | −0.0003 | 0.0230 | 0.0009 | 0.0014 |
| −0.230 | 5.37×10¹⁶ | 0.0139 | −0.0097 | −0.0007 | 0.0498 | 0.0019 | 0.0031 |
| −0.210 | 1.16×10¹⁷ | 0.0302 | −0.0209 | −0.0014 | 0.1080 | 0.0041 | 0.0068 |
| −0.190 | 2.52×10¹⁷ | 0.0654 | −0.0454 | −0.0031 | 0.2340 | 0.0089 | 0.0146 |
| −0.170 | 5.47×10¹⁷ | 0.1418 | −0.0983 | −0.0067 | 0.5070 | 0.0192 | 0.0317 |
| −0.150 | 1.19×10¹⁸ | 0.3071 | −0.2129 | −0.0145 | 1.0978 | 0.0416 | 0.0687 |
| −0.130 | 2.57×10¹⁸ | 0.6644 | −0.4605 | −0.0313 | 2.3749 | 0.0898 | 0.1486 |
| −0.110 | 5.54×10¹⁸ | 1.4344 | −0.9937 | −0.0674 | 5.1250 | 0.1934 | 0.3201 |
| −0.090 | 1.19×10¹⁹ | 3.0825 | −2.1333 | −0.1442 | 11.0036 | 0.4134 | 0.6852 |
| −0.070 | 2.55×10¹⁹ | 6.5595 | −4.5298 | −0.3037 | 23.3720 | 0.8701 | 1.4458 |
| −0.050 | 5.37×10¹⁹ | 13.6789 | −9.4051 | −0.6206 | 48.5568 | 1.7738 | 2.9642 |

Between those rows, the 1.0×10¹⁷ electrons per cm³ of a net doping of 10¹⁷ have this σ/τ, in the same unit:

```
    0.025920    -0.017972    -0.001222
   -0.017972     0.092682     0.003511
   -0.001222     0.003511     0.005802
```

Dividing by ne²/mₑ = 0.2818, also in that unit, gives 1/m in 1/mₑ:

```
    0.09198    -0.06378    -0.00434
   -0.06378     0.32890     0.01246
   -0.00434     0.01246     0.02059
```

Its principal masses are 2.9 along [−1 2 0], 13 along (0.97, 0.25, −0.02) and over 30 along (0.03, −0.03, 1.00). The conductivity mass of grains side by side is their harmonic mean, 6.80 mₑ. The Fermi level lies 0.214 eV from the edge, inside the gap, where one parabolic band of free electrons would hold 6.39×10¹⁵ per cm³. The density-of-states mass is therefore (1.00×10¹⁷/6.39×10¹⁵)^(2/3) = 6.26 mₑ.

With four different tenths of the k-points left out of the fit, though never the two at the edges, the conductivity mass is 6.796, 6.827, 6.833 and 6.804. Its largest change, 0.038 mₑ, is taken as the error from the sampling. BoltzTraP2's four fits and sums, for both carriers, took 7 s on 4 CPUs (AMD EPYC).

Hotter carriers reach further from the edge, where a band is no longer a parabola and other valleys begin:

| Carriers | T (K) | Lightest | Middle | Heaviest | Conductivity mass | Density-of-states mass |
| --- | --- | --- | --- | --- | --- | --- |
| holes | 300 | 2.21 | 2.92 | over 30 | 3.75 | 4.24 |
| holes | 600 | 3.40 | 5.13 | over 30 | 6.12 | 3.77 |
| holes | 900 | 4.82 | 7.91 | over 30 | 8.95 | 3.32 |
| electrons | 300 | 2.89 | 13.2 | over 30 | 6.80 | 6.26 |
| electrons | 600 | 5.09 | 21.7 | over 30 | 11.8 | 5.10 |
| electrons | 900 | 7.35 | 29.4 | over 30 | 16.5 | 4.24 |

### The undoped crystal

A band holds carriers as N = 2(m kT/2πħ²)^(3/2) levels at its edge would, with m the density-of-states mass above. Heat then excites nᵢ = √(N_c N_v) exp(−E_g/2kT) of each kind. The gap is 3.939 + 2.702 = 6.641 eV, with the correction from the dielectric-dependent hybrid of r²SCAN, and is kept at its value for atoms at rest.

| T (K) | N_c (per cm³) | N_v (per cm³) | E_g/2kT | nᵢ (per cm³) | Fermi level above the valence top (eV) |
| --- | --- | --- | --- | --- | --- |
| 300 | 3.93×10²⁰ | 2.19×10²⁰ | 128.45 | 4.82×10⁻³⁶ | 3.313 |
| 600 | 8.17×10²⁰ | 5.19×10²⁰ | 64.22 | 8.34×10⁻⁸ | 3.309 |
| 900 | 1.14×10²¹ | 7.90×10²⁰ | 42.82 | 241 | 3.306 |

### Limits

A mass's error bar is its largest change when a tenth of the k-points is left out of the fit. That covers the sampling alone, and not the functional or the model. Spin–orbit coupling is left out of S73, though heavy elements make up much of a band edge in the run that relaxed the cell, so that side's mass is uncertain. No Boltzmann mobility is given for holes. The holes' conductivity mass is over 3 electron masses, so they would go only about an atomic spacing between collisions, and band transport doesn't describe them. No Boltzmann mobility is given for electrons. The electrons' conductivity mass is over 3 electron masses, so they would go only about an atomic spacing between collisions, and band transport doesn't describe them. Whether the crystal can be doped is a question for its defects.
